# Simulated properties of Ho2Re3H18, polymorph S27

The nominal charges in Ho2Re3H18 are Ho +3, Re +4 and H -1. A structure search gave the polymorphs and their orderings their names. “The learned potential” is the interatomic potential of that search. Our DFT code, like VASP, is a plane-wave DFT code. r²SCAN+EpsX is a hybrid whose share of exact exchange is set by the crystal's calculated ε∞. These logs supplement a report on the compound, whose other calculations supply the inputs that aren't derived here.

S27, an ordered state, as relaxed in r²SCAN+rVV10 with no U, in fractional coordinates:
P-1; a 6.547, b 6.627, c 8.317, α 90.0, β 69.4, γ 88.1
Ho 2i 0.164 0.997 0.690
Ho 2i 0.668 0.490 0.670
Re 2i 0.346 0.982 0.280
Re 2i 0.762 0.743 0.992
Re 2i 0.848 0.493 0.282
H 2i 0.555 0.115 0.573
H 2i 0.912 0.715 0.140
H 2i 0.838 0.972 0.031
H 2i 0.940 0.276 0.124
H 2i 0.363 0.360 0.598
H 2i 0.446 0.361 0.046
H 2i 0.447 0.851 0.757
H 2i 0.950 0.645 0.392
H 2i 0.353 0.662 0.623
H 2i 0.170 0.165 0.225
H 2i 0.860 0.516 0.856
H 2i 0.122 0.899 0.428
H 2i 0.750 0.833 0.569
H 2i 0.063 0.656 0.591
H 2i 0.219 0.821 0.193
H 2i 0.292 0.490 0.879
H 2i 0.600 0.933 0.947
H 2i 0.539 0.780 0.185
Ho has 15 H at 2.30–2.75 Å (uncounted ones from 2.81); Re has 8 or 9 H at 1.66–1.89 Å.
By those neighbours, the Ho polyhedra share corners, edges and faces with one another and form sheets; the Re polyhedra share corners and edges with one another and form chains. All the bonds between cations and anions together form a three-dimensional network.

A calculation below may use another cell or other axes, or relax the structure again.

## Magnetism of Ho2Re3H18, polymorph S27

These runs look for the magnetic ground state. They fix a Hubbard U, try several fillings of the open shells, and go on to compare spin orders where there are any to compare.

Starting structure, polymorph S27, from a relaxation in r²SCAN+rVV10 that was later run again
atoms  volume (Å³ an atom)
46     7.302

Our DFT code, linear response in r²SCAN+U, polymorph S27, in a first state, with U in = Ho 4.0 eV, Re 4.0 eV, cell repeated 1×1×1
Crystal: 46 atoms, lattice volume = 335.907 Å³
Ho (atom 36 and its equivalents): n₀ = 10.0050, χ₀ = -0.0302 eV⁻¹, χ = -0.0290 eV⁻¹, U = 1.231 eV
Ho (atom 38 and its equivalents): n₀ = 10.0063, χ₀ = -0.0351 eV⁻¹, χ = -0.0333 eV⁻¹, U = 1.501 eV
Re (atom 40 and its equivalents): n₀ = 6.2844, χ₀ = -0.4682 eV⁻¹, χ = -0.1833 eV⁻¹, U = 3.309 eV
Re (atom 42 and its equivalents): n₀ = 6.1699, χ₀ = -0.5432 eV⁻¹, χ = -0.1920 eV⁻¹, U = 3.354 eV
Re (atom 43 and its equivalents): n₀ = 6.3162, χ₀ = -0.4807 eV⁻¹, χ = -0.1824 eV⁻¹, U = 3.395 eV

Mean energy of the shell's filled levels (eV), polymorph S27, and the U at which r²SCAN+U meets HSE06: U in + (HSE06 − at U in) / (at U in + 1 − at U in)
element  measured from                      HSE06   at U in  at U in + 1  U (eV)
Ho       the mean of the filled H s levels  -1.737  -2.171   -2.765       3.27

Our DFT code, linear response in r²SCAN+U, polymorph S27, in the lowest state of the search below, with U in = Ho 3.27 eV, Re 3.35 eV, cell repeated 1×1×1
Crystal: 46 atoms, lattice volume = 335.907 Å³
Ho (atom 36 and its equivalents): n₀ = 10.0332, χ₀ = -0.0729 eV⁻¹, χ = -0.0599 eV⁻¹, U = 2.891 eV
Ho (atom 37 and its equivalents): n₀ = 10.0332, χ₀ = -0.0729 eV⁻¹, χ = -0.0599 eV⁻¹, U = 2.891 eV
Ho (atom 38 and its equivalents): n₀ = 10.0235, χ₀ = -0.0634 eV⁻¹, χ = -0.0538 eV⁻¹, U = 2.731 eV
Ho (atom 39 and its equivalents): n₀ = 10.0235, χ₀ = -0.0634 eV⁻¹, χ = -0.0538 eV⁻¹, U = 2.731 eV
Re (atom 40 and its equivalents): n₀ = 6.2756, χ₀ = -0.4794 eV⁻¹, χ = -0.1860 eV⁻¹, U = 3.278 eV
Re (atom 41 and its equivalents): n₀ = 6.2756, χ₀ = -0.4794 eV⁻¹, χ = -0.1860 eV⁻¹, U = 3.278 eV
Re (atom 42 and its equivalents): n₀ = 6.1596, χ₀ = -0.5548 eV⁻¹, χ = -0.1940 eV⁻¹, U = 3.331 eV
Re (atom 43 and its equivalents): n₀ = 6.3069, χ₀ = -0.4976 eV⁻¹, χ = -0.1857 eV⁻¹, U = 3.365 eV
(the other sites' lines are left out, though they count in each element's mean)



Occupation-matrix control in r²SCAN+U, polymorph S27, Ho with 10 electrons: 48 of 48 starts converged, and the lowest 19 end within 1 meV an ion of each other.

above lowest (eV an ion)  gap (eV)  moments (μB)
0.0000                    0.33      Ho |m| 3.95 to 3.96 Re |m| 0.00 to 0.01

Occupation-matrix control in r²SCAN+U, polymorph S27, Re with 4 electrons: 9 of 9 starts converged, and the lowest 9 end within 1 meV an ion of each other
above lowest (eV an ion)  gap (eV)  moments (μB)
0.0000                    0.34      Ho |m| 3.95 to 3.96 Re |m| 0.00 to 0.01

U-ramping in r²SCAN+U, polymorph S27
share of U  E (eV)         gap (eV)
0           -111195.92649  0.0
0.1         -111193.58874  0.0
0.2         -111191.26714  0.0
0.4         -111186.68076  0.0
0.6         -111182.16695  0.0
0.8         -111177.74323  0.21
1           -111173.39289  0.335

The routes to the ground state at that U, polymorph S27. Each is named for its start, which the run is free to leave. The fillings tried have the nominal charge's count of electrons, or one within an electron of it. Where none of them beat the state that the search began with, an element's lowest filling is that state's
route                          E (eV)         gap (eV)  moments (μB)
lowest of all                  -111173.40546  0.501     Ho +3.94,-3.94,+3.95,-3.95 Re +0.00,-0.00,+0.00,-0.00,+0.00,-0.00
each element's lowest filling  -111173.39876  0.334     Ho +3.95,+3.95,+3.96,+3.96 Re -0.00,-0.00,+0.01,-0.00,-0.00,+0.01
Our code's search              -111173.40546  0.501     Ho +3.94,-3.94,+3.95,-3.95 Re +0.00,-0.00,+0.00,-0.00,+0.00,-0.00
U-ramping                      -111173.39289  0.335     Ho +3.95,+3.95,+3.96,+3.96 Re -0.00,-0.00,+0.01,-0.00,-0.00,+0.01

Unlike fillings after relaxation of the cell and atoms in r²SCAN+U+D4, polymorph S27. The spin orders are calculated on filling 1
state      atoms  volume (Å³ an atom)  space group  E (eV)         gap (eV)  moments (μB)
filling 1  46     7.402                P-1          -111176.36102  0.483     Ho +3.94,+3.94,+3.97,+3.97 Re -0.00,-0.00,+0.00,-0.00,-0.00,+0.00
filling 2  46     7.4                  P1           -111176.35014  0.492     Ho +3.94,+3.94,+3.97,+3.97 Re -0.00,-0.00,+0.00,-0.00,-0.00,+0.00

The primitive cell to which the supercells and wavevectors below refer, and its spins, polymorph S27
a =   6.5878  -0.0103  -0.0918  (Å; length 6.588)
b =   0.2102   6.5919  -0.0481  (Å; length 6.595)
c =   2.9773  -0.0510   7.7992  (Å; length 8.348)
element  fractional position   moment (μB)
Ho       0.1744 0.9982 0.6843  +3.94
Ho       0.8262 0.0025 0.3154  +3.94
Ho       0.6667 0.4896 0.6687  +3.97
Ho       0.3340 0.5112 0.3311  +3.97

Collinear spin orders in r²SCAN+U, polymorph S27: the lowest 14 of 32, each against parallel spins in its own supercell (rows of the matrix on the primitive cell)
supercell    spins     above parallel (meV a primitive cell)  gap (eV)
100/010/001  udud      -2.592                                 0.65
100/010/002  udduduud  -2.438                                 0.60
200/010/001  uudddduu  -2.289                                 0.66
100/010/001  uddu      -2.282                                 0.65
101/011/002  uududdud  -2.240                                 0.59
110/020/001  udddduuu  -2.235                                 0.57
100/010/002  uudddduu  -2.232                                 0.60
100/011/002  uduududd  -2.194                                 0.59
100/010/001  uudd      -2.162                                 0.62
100/011/002  ududdudu  -2.115                                 0.59
100/020/001  ududdudu  -2.102                                 0.62
101/011/002  udddduuu  -2.049                                 0.59
110/020/001  uududdud  -2.010                                 0.57
110/020/001  ududdudu  -1.959                                 0.57

The order that is called the lowest from here on, polymorph S27
udud in 100/010/001

Orders of polymorph S27 that are left out of that ranking and of the fit
supercell    spins     above parallel (meV a primitive cell)  why
100/010/002  uuuudddd  -1.549                                 It lies far off the others' fit, as when an f shell's orbitals turn.

Heisenberg fit, E = −Σ J s·s′ over pairs of unit spins within 7.0 Å, polymorph S27: 32 orders, rms energy 1.939 meV, rms miss of an order that is left out 0.373 meV
pair   distance (Å)  pairs a cell  J (meV)         error (meV)
Ho–Ho  4.12–4.12     1             -0.092          0.050
Ho–Ho  4.21–4.21     2             -0.094          0.028
Ho–Ho  4.34–4.34     2             -0.135          0.032
Ho–Ho  4.40–4.40     2             -0.076          0.027
Ho–Ho  4.43–4.43     1             -0.132          0.048
Ho–Ho  4.56–4.57     2             -0.085          0.028
Ho–Ho  4.62–4.63     4             -0.072          0.019
Ho–Ho  4.84–4.84     2             -0.107          0.027
Ho–Ho  4.97–4.97     1             -0.059          0.044
Ho–Ho  5.20–5.20     1             -0.021          0.040
Ho–Ho  6.59–6.60     8             -0.014          0.007
Ho–Ho  6.66–6.66     2             not determined
Ho–Ho  6.76–6.77     2             not determined

Our DFT code, HSE06, polymorph S27, the lowest order, run in supercell 100/010/002
Crystal: 92 atoms, lattice volume = 680.984 Å³
Magnetization: 0.0000 μB (210.0000 up, 210.0000 down)
Absolute magnetization: 32.3791 μB (∫|ρ↑−ρ↓|, with the PAW one-centre terms)
E sigma→0 (E₀):  -222151.486478 eV

Our DFT code, HSE06, polymorph S27, a rival (udduduud in 100/010/002), run in supercell 100/010/002
Crystal: 92 atoms, lattice volume = 680.984 Å³
Magnetization: 0.0000 μB (210.0000 up, 210.0000 down)
Absolute magnetization: 32.3471 μB (∫|ρ↑−ρ↓|, with the PAW one-centre terms)
E sigma→0 (E₀):  -222151.484805 eV

Classical Monte Carlo on the fitted couplings, without anisotropy, polymorph S27. Those that aren't determined keep the damped fit's own values. The order parameter m is the root of the spins' share in their strongest wavevector, and the other columns are the largest cell's. χ is from the net moment's mean square with nothing subtracted, so in a cell with a net moment it grows with the cell
T (K)  m, 384 spins  m, 1536 spins  m, 3200 spins  C (k_B a spin)  χ (μB/T a spin)  net moment / saturation  wavevector
0.233  0.892         0.881          0.879          0.96            0.578            0.003                    0 0 0
0.31   0.852         0.838          0.837          1.29            0.581            0.004                    0 0 0
0.411  0.799         0.778          0.770          1.04            0.555            0.004                    0 0 0
0.546  0.716         0.680          0.675          1.26            0.638            0.005                    0 0 0
0.724  0.530         0.477          0.452          1.83            0.674            0.006                    0 0 0
0.961  0.252         0.155          0.115          0.79            0.704            0.007                    0 0.1 0
1.27   0.211         0.117          0.086          0.47            0.732            0.008                    0 0.1 0
1.69   0.200         0.108          0.077          0.25            0.555            0.008                    0 0.2 0.125

Peaks in that Monte Carlo, polymorph S27
spins  peak of m's variance (K)  maximum of smoothed C (K)  its height (k_B a spin)
384    0.77                      0.777                      1.88
1536   0.77                      0.777                      1.92
3200   0.76                      0.724                      1.85
peak of m's variance for 8 sets of couplings drawn from the fit's errors, each cooled through half as many temperatures, 384 spins (K): 0.53, 0.77, 0.7, 0.81, 1.2, 0.5, 0.84, 0.87
their standard deviation (K): 0.22
m at the lowest temperature (0.0701 K), from the smallest cell to the largest: 0.969, 0.965, 0.965
the largest cell's strongest wavevector at the 34 temperatures below the peak: 0 0 0 at 34
its highest m there: 0.965

The lowest order after its own relaxation in r²SCAN+U+D4, polymorph S27
state         atoms  volume (Å³ an atom)  space group  E (eV)         gap (eV)  moments (μB)
lowest order  46     7.402                P-1          -111176.36579  0.604     Ho +3.94,-3.94,+3.97,-3.97 Re +0.00,-0.00,+0.00,+0.00,-0.00,-0.00



Our DFT code, the lowest of the runs with spin–orbit coupling, polymorph S27. Fully relativistic potentials give this energy a zero of its own.
r²SCAN+U gives a shell that isn't half full too little orbital moment, in an f shell by several times, so its orbital and total moments here are unreliable
Magnetization: |M| = 0.0003 μB,  M = (+0.0002, +0.0002, +0.0001) μB
E sigma→0 (E₀):  -110941.981716 eV
--- Hubbard shell moments (per corrected site; Tr N in electrons; μ in μ_B) ---
  shell 0 (Ho): Tr N=10.0325  μ_S=(-2.7052, +2.7351, -0.3565)  μ_L=(-0.7483, +0.7533, -0.0978)  μ=(-3.4536, +3.4885, -0.4543)
  shell 1 (Ho): Tr N=10.0327  μ_S=(+2.7051, -2.7350, +0.3565)  μ_L=(+0.7484, -0.7533, +0.0978)  μ=(+3.4535, -3.4884, +0.4543)
  shell 2 (Ho): Tr N=10.0200  μ_S=(-2.7127, +2.7429, -0.3578)  μ_L=(-0.7465, +0.7557, -0.1007)  μ=(-3.4592, +3.4986, -0.4585)
  shell 3 (Ho): Tr N=10.0183  μ_S=(+2.7138, -2.7440, +0.3579)  μ_L=(+0.7465, -0.7557, +0.1001)  μ=(+3.4603, -3.4997, +0.4580)
  shell 4 (Re): Tr N=6.2603  μ_S=(-0.0027, +0.0030, -0.0005)  μ_L=(-0.0004, +0.0003, +0.0008)  μ=(-0.0031, +0.0033, +0.0002)
  (the other shells' lines are left out)

Our DFT code, high-frequency dielectric tensor by linear response in HSE06, polymorph S27, and the hybrid's share of exact exchange
  7.760   -1.295    0.079
 -1.295    8.354   -0.309
  0.075   -0.311    8.960
3 / trace = 3 / 25.075 = 0.12
Our DFT code warned that the k-mesh looks too coarse for this response.

On the structure relaxed in r2SCAN+EpsX+D4, polymorph S27 (46 atoms, P-1, 7.323 Å³ an atom). The gaps are between the points of a coarse k-mesh, and so are upper limits
method and order                E (eV)         gap (eV)  net moment (μB)  moments (μB)
r2SCAN+EpsX+D4, lowest order    -111180.44595  0.772     0.0              Ho +3.94,-3.94,+3.95,-3.95 Re +0.00,-0.00,+0.00,-0.00,+0.00,-0.00
r2SCAN+EpsX+D4, parallel spins  -111180.43866  0.594     16.0             Ho +3.94,+3.94,+3.96,+3.96 Re +0.00,+0.00,+0.01,+0.00,+0.00,+0.01
HSE06+D4, lowest order          -111082.51137  0.553     0.0              Ho +3.96,-3.96,+3.96,-3.96 Re +0.00,-0.00,+0.00,-0.00,+0.00,-0.00

The lowest order's own cell after that relaxation, and its moments over 0.3 μB, polymorph S27
a =   6.5750   0.0006  -0.0418  (Å; length 6.575)
b =   0.2207   6.5824  -0.0247  (Å; length 6.586)
c =   3.0302  -0.0204   7.7638  (Å; length 8.334)
element  fractional position   moment (μB)
Ho       0.1658 0.9965 0.6886  +3.94
Ho       0.8349 0.0043 0.3112  -3.94
Ho       0.6647 0.4898 0.6731  +3.95
Ho       0.3359 0.5109 0.3267  -3.95

### Limits

An order is the lowest only among the collinear ones that were tried, and on the one state of the open shells that they started from. Any temperature is for classical spins with fitted couplings. For an open f shell that isn't half filled, those leave out the shell's large anisotropy, and the temperature is no prediction.

## Charges and bonding of Ho2Re3H18 in polymorph S27

It is one ordered structure, in space group P-1.

Bader's analysis divides space at the surfaces across which the electron density has no gradient, so that each nucleus has a basin. The basins were found in the density of all electrons, rebuilt from the projector-augmented waves, with the weights of Yu and Trinkle in critic2. The smooth valence density was then added up in them, since a grid can't resolve the cusps at the nuclei.

The cell has 46 atoms, and these vectors in Å, which fix the axes x, y and z and all fractional coordinates: a₁ = (6.5470, 0.0073, -0.0449); a₂ = (0.2139, 6.6238, -0.0370); a₃ = (2.9757, -0.0517, 7.7659). The 4f electrons of Ho are kept in the core, so their levels, moments and transitions are left out. The density is that of r²SCAN+rVV10 in VASP at 600 eV, on a 4×4×3 mesh of k-points, and is tabulated on a grid of 96×96×120 points.

```
       N       E                     dE             d eps       ncg     rms          rms(c)
DAV:   1    -0.586220931370E+03   -0.58622E+03   -0.59359E+00  9712   0.128E+01    0.319E+01
DAV:   2    -0.586184790427E+03    0.36141E-01   -0.25171E-01 10712   0.236E+00    0.310E+01
DAV:   3    -0.586169065633E+03    0.15725E-01   -0.39015E-02 10768   0.958E-01    0.244E+01
DAV:   4    -0.586184067722E+03   -0.15002E-01   -0.43257E-02 10736   0.918E-01    0.192E+00
DAV:   5    -0.586168143755E+03    0.15924E-01   -0.22461E-02 11088   0.601E-01    0.790E-01
DAV:   6    -0.586169019039E+03   -0.87528E-03   -0.39157E-03 10008   0.240E-01    0.741E-01
DAV:   7    -0.586168955706E+03    0.63332E-04   -0.54922E-04 10096   0.824E-02    0.290E-01
DAV:   8    -0.586168890971E+03    0.64736E-04   -0.13208E-04  9616   0.485E-02    0.919E-02
DAV:   9    -0.586168891626E+03   -0.65505E-06   -0.28522E-05  5392   0.262E-02
   1 F= -.58616889E+03 E0= -.58616889E+03  d E =-.645422E-06
```

This is critic2's table, with the atoms in order of atomic number. Volumes are in bohr³, each of 0.14818 Å³. The last column has the valence electrons in each basin, and the columns cp, ncp and mult, which label the sites, aren't used. Nor are Pop and Lap, the sums of the whole density and its Laplacian, which the cusps spoil.

```
* Integrated atomic properties
# Integrable properties 1 to 4
# Id   cp   ncp   Name  Z   mult     Volume            Pop             Lap          electrons
  1    1    1      H    1   --   3.77137354E+01  1.39316081E+00 -2.70691026E-02  1.38724923E+00
  2    2    2      H    1   --   3.44588886E+01  1.35851511E+00 -3.10793235E+00  1.35421081E+00
  3    3    3      H    1   --   4.01846279E+01  1.33003811E+00  3.19385665E+00  1.32546567E+00
  4    4    4      H    1   --   3.60524000E+01  1.34149549E+00  2.18166219E-01  1.33758017E+00
  5    5    5      H    1   --   3.56544729E+01  1.36331686E+00 -4.48520602E-01  1.35771876E+00
  6    6    4      H    1   --   3.60524000E+01  1.34149549E+00  2.18166220E-01  1.33758017E+00
  7    7    6      H    1   --   4.14255748E+01  1.30472569E+00  9.77732427E-02  1.30099343E+00
  8    8    7      H    1   --   4.29959965E+01  1.40386123E+00 -5.37505005E-01  1.39826490E+00
  9    9    8      H    1   --   3.52121686E+01  1.34698443E+00  9.00533173E-02  1.34185039E+00
  10   10   9      H    1   --   3.54054408E+01  1.35534162E+00  5.84573142E-02  1.34953746E+00
  11   11   1      H    1   --   3.77137354E+01  1.39316081E+00 -2.70691028E-02  1.38724923E+00
  12   12   10     H    1   --   2.73495764E+01  1.29302355E+00  1.37723445E+00  1.28882810E+00
  13   13   9      H    1   --   3.54054408E+01  1.35534162E+00  5.84573142E-02  1.34953746E+00
  14   14   7      H    1   --   4.29959965E+01  1.40386123E+00 -5.37505005E-01  1.39826490E+00
  15   15   11     H    1   --   3.41003213E+01  1.34150100E+00 -2.09162791E-01  1.33736951E+00
  16   16   12     H    1   --   3.37185310E+01  1.33258488E+00 -1.29263166E+00  1.32680942E+00
  17   17   13     H    1   --   3.63088342E+01  1.37371696E+00  5.82600495E-01  1.36716267E+00
  18   18   10     H    1   --   2.73495764E+01  1.29302355E+00  1.37723445E+00  1.28882810E+00
  19   19   14     H    1   --   3.59053930E+01  1.36793698E+00  9.62583461E-03  1.36240806E+00
  20   20   14     H    1   --   3.59053930E+01  1.36793698E+00  9.62583459E-03  1.36240806E+00
  21   21   11     H    1   --   3.41003213E+01  1.34150100E+00 -2.09162791E-01  1.33736951E+00
  22   22   6      H    1   --   4.14255748E+01  1.30472569E+00  9.77732427E-02  1.30099343E+00
  23   23   15     H    1   --   4.40643741E+01  1.32968527E+00  5.74777000E-03  1.32585722E+00
  24   24   16     H    1   --   3.67811271E+01  1.33182065E+00 -1.29948658E-01  1.32882389E+00
  25   25   16     H    1   --   3.67811271E+01  1.33182065E+00 -1.29948658E-01  1.32882389E+00
  26   26   8      H    1   --   3.52121686E+01  1.34698443E+00  9.00533173E-02  1.34185039E+00
  27   27   3      H    1   --   4.01846279E+01  1.33003811E+00  3.19385665E+00  1.32546567E+00
  28   28   15     H    1   --   4.40643741E+01  1.32968527E+00  5.74777028E-03  1.32585722E+00
  29   29   13     H    1   --   3.63088342E+01  1.37371696E+00  5.82600495E-01  1.36716267E+00
  30   30   17     H    1   --   2.66203342E+01  1.17622468E+00  1.70553216E-02  1.17559659E+00
  31   31   18     H    1   --   2.85268372E+01  1.35019866E+00  2.78674511E-01  1.34618001E+00
  32   32   5      H    1   --   3.56544729E+01  1.36331686E+00 -4.48520602E-01  1.35771876E+00
  33   33   18     H    1   --   2.85268372E+01  1.35019866E+00  2.78674511E-01  1.34618001E+00
  34   34   12     H    1   --   3.37185310E+01  1.33258488E+00 -1.29263166E+00  1.32680942E+00
  35   35   2      H    1   --   3.44588886E+01  1.35851511E+00 -3.10793235E+00  1.35421081E+00
  36   36   17     H    1   --   2.66203342E+01  1.17622468E+00  1.70553216E-02  1.17559659E+00
  37   37   19     Ho   67  --   9.90137637E+01  6.22262772E+01  2.34595215E-01  7.08885456E+00
  38   38   19     Ho   67  --   9.90137637E+01  6.22262772E+01  2.34595214E-01  7.08885456E+00
  39   39   20     Ho   67  --   1.01402796E+02  6.40933377E+01  3.07515546E+00  7.09210419E+00
  40   40   20     Ho   67  --   1.01402796E+02  6.40933377E+01  3.07515546E+00  7.09210419E+00
  41   41   21     Re   75  --   1.00454754E+02  7.10315063E+01 -2.08017781E+00  1.43218109E+01
  42   42   21     Re   75  --   1.00454754E+02  7.10315063E+01 -2.08017781E+00  1.43218109E+01
  43   43   22     Re   75  --   9.46941501E+01  7.40787759E+01  2.42713524E+00  1.40941407E+01
  44   44   23     Re   75  --   1.01206690E+02  6.97783238E+01 -3.83318305E+00  1.43911834E+01
  45   45   23     Re   75  --   1.01206690E+02  6.97783238E+01 -3.83318305E+00  1.43911834E+01
  46   46   22     Re   75  --   9.46941501E+01  7.40787759E+01  2.42713524E+00  1.40941407E+01
------------------------------------------------------------------------------------------------
  Sum                            2.27850157E+03  7.30604706E+02 -1.63010494E-10  1.62000000E+02
```

critic2 took 3.4 s, reading the grids included, with 16 threads (AMD EPYC).

The basins hold 162.000 of the cell's 162 valence electrons, and fill 337.64 of its 337.64 Å³. An atom's charge is the valence count that the calculation gives it, less the electrons N in its basin. Its radius is that of a sphere of the basin's volume.

| Site | Atoms | Fractional position | Valence | N | Charge (e) | Volume (Å³) | Radius (Å) |
| --- | --- | --- | --- | --- | --- | --- | --- |
| Ho1 | 2 | 0.164 0.997 0.690 | 9 | 7.089 | +1.911 | 14.67 | 1.52 |
| Ho2 | 2 | 0.668 0.490 0.670 | 9 | 7.092 | +1.908 | 15.03 | 1.53 |
| Re1 | 2 | 0.346 0.982 0.280 | 15 | 14.322 | +0.678 | 14.89 | 1.53 |
| Re2 | 2 | 0.762 0.743 0.992 | 15 | 14.094 | +0.906 | 14.03 | 1.50 |
| Re3 | 2 | 0.848 0.493 0.282 | 15 | 14.391 | +0.609 | 15.00 | 1.53 |
| H1 | 2 | 0.555 0.115 0.573 | 1 | 1.387 | -0.387 | 5.59 | 1.10 |
| H2 | 2 | 0.912 0.715 0.140 | 1 | 1.354 | -0.354 | 5.11 | 1.07 |
| H3 | 2 | 0.838 0.972 0.031 | 1 | 1.325 | -0.325 | 5.95 | 1.12 |
| H4 | 2 | 0.940 0.276 0.124 | 1 | 1.338 | -0.338 | 5.34 | 1.08 |
| H5 | 2 | 0.363 0.360 0.598 | 1 | 1.358 | -0.358 | 5.28 | 1.08 |
| H6 | 2 | 0.446 0.361 0.046 | 1 | 1.301 | -0.301 | 6.14 | 1.14 |
| H7 | 2 | 0.447 0.851 0.757 | 1 | 1.398 | -0.398 | 6.37 | 1.15 |
| H8 | 2 | 0.950 0.645 0.392 | 1 | 1.342 | -0.342 | 5.22 | 1.08 |
| H9 | 2 | 0.353 0.662 0.623 | 1 | 1.349 | -0.349 | 5.25 | 1.08 |
| H10 | 2 | 0.170 0.165 0.225 | 1 | 1.289 | -0.289 | 4.05 | 0.99 |
| H11 | 2 | 0.860 0.516 0.856 | 1 | 1.337 | -0.337 | 5.05 | 1.06 |
| H12 | 2 | 0.121 0.899 0.428 | 1 | 1.327 | -0.327 | 5.00 | 1.06 |
| H13 | 2 | 0.750 0.833 0.569 | 1 | 1.367 | -0.367 | 5.38 | 1.09 |
| H14 | 2 | 0.063 0.656 0.591 | 1 | 1.362 | -0.362 | 5.32 | 1.08 |
| H15 | 2 | 0.219 0.821 0.193 | 1 | 1.326 | -0.326 | 6.53 | 1.16 |
| H16 | 2 | 0.292 0.490 0.879 | 1 | 1.329 | -0.329 | 5.45 | 1.09 |
| H17 | 2 | 0.600 0.933 0.947 | 1 | 1.176 | -0.176 | 3.94 | 0.98 |
| H18 | 2 | 0.539 0.780 0.185 | 1 | 1.346 | -0.346 | 4.23 | 1.00 |

For an error bar the charges were found again in r²SCAN with lighter settings: 500 eV, a 2×2×2 mesh, a grid of 80×80×100 points and no rVV10.

```
* Integrated atomic properties
# Integrable properties 1 to 4
# Id   cp   ncp   Name  Z   mult     Volume            Pop             Lap          electrons
  1    1    1      H    1   --   3.75314822E+01  1.38658036E+00 -1.95398276E-01  1.38020528E+00
  2    2    2      H    1   --   3.42805024E+01  1.34772773E+00 -1.36678720E+00  1.34290592E+00
  3    3    3      H    1   --   4.00891917E+01  1.32863725E+00 -9.39284277E+00  1.32345875E+00
  4    4    4      H    1   --   3.58766805E+01  1.33068040E+00  3.44680288E-02  1.32635431E+00
  5    5    5      H    1   --   3.55044050E+01  1.35772689E+00  9.60470682E-02  1.35157821E+00
  6    6    4      H    1   --   3.58766805E+01  1.33068040E+00  3.44680288E-02  1.32635431E+00
  7    7    6      H    1   --   4.13799966E+01  1.30485775E+00 -1.88082043E-01  1.30053558E+00
  8    8    7      H    1   --   4.28405440E+01  1.39884418E+00  9.66241657E+00  1.39267181E+00
  9    9    8      H    1   --   3.51364367E+01  1.34442367E+00  4.18845957E-01  1.33876728E+00
  10   10   9      H    1   --   3.53426970E+01  1.35292875E+00 -1.29837113E-01  1.34655617E+00
  11   11   1      H    1   --   3.75314822E+01  1.38658036E+00 -1.95398277E-01  1.38020528E+00
  12   12   10     H    1   --   2.71634578E+01  1.28139518E+00 -1.62489732E-01  1.27674409E+00
  13   13   9      H    1   --   3.53426970E+01  1.35292875E+00 -1.29837113E-01  1.34655617E+00
  14   14   7      H    1   --   4.28405440E+01  1.39884418E+00  9.66241657E+00  1.39267181E+00
  15   15   11     H    1   --   3.39023141E+01  1.33067695E+00 -8.91723532E-01  1.32611134E+00
  16   16   12     H    1   --   3.36245732E+01  1.32884700E+00 -5.27859027E+00  1.32254669E+00
  17   17   13     H    1   --   3.62172368E+01  1.36976490E+00  1.30888517E+00  1.36272426E+00
  18   18   10     H    1   --   2.71634578E+01  1.28139518E+00 -1.62489733E-01  1.27674409E+00
  19   19   14     H    1   --   3.57581123E+01  1.36258484E+00 -7.98388376E-02  1.35658737E+00
  20   20   14     H    1   --   3.57581123E+01  1.36258484E+00 -7.98388376E-02  1.35658737E+00
  21   21   11     H    1   --   3.39023141E+01  1.33067695E+00 -8.91723532E-01  1.32611134E+00
  22   22   6      H    1   --   4.13799966E+01  1.30485775E+00 -1.88082043E-01  1.30053558E+00
  23   23   15     H    1   --   4.39762140E+01  1.32646920E+00  6.91745212E-02  1.32202888E+00
  24   24   16     H    1   --   3.65876608E+01  1.32080361E+00 -3.63129018E-01  1.31735123E+00
  25   25   16     H    1   --   3.65876608E+01  1.32080361E+00 -3.63129018E-01  1.31735123E+00
  26   26   8      H    1   --   3.51364367E+01  1.34442367E+00  4.18845957E-01  1.33876728E+00
  27   27   3      H    1   --   4.00891917E+01  1.32863725E+00 -9.39284277E+00  1.32345875E+00
  28   28   15     H    1   --   4.39762140E+01  1.32646920E+00  6.91745212E-02  1.32202888E+00
  29   29   13     H    1   --   3.62172368E+01  1.36976490E+00  1.30888517E+00  1.36272426E+00
  30   30   17     H    1   --   2.64631609E+01  1.16781725E+00  1.77356880E-01  1.16664815E+00
  31   31   18     H    1   --   2.83463928E+01  1.33846815E+00  2.12109395E-01  1.33385165E+00
  32   32   5      H    1   --   3.55044050E+01  1.35772689E+00  9.60470682E-02  1.35157821E+00
  33   33   18     H    1   --   2.83463928E+01  1.33846815E+00  2.12109395E-01  1.33385165E+00
  34   34   12     H    1   --   3.36245732E+01  1.32884700E+00 -5.27859027E+00  1.32254669E+00
  35   35   2      H    1   --   3.42805024E+01  1.34772773E+00 -1.36678720E+00  1.34290592E+00
  36   36   17     H    1   --   2.64631609E+01  1.16781725E+00  1.77356880E-01  1.16664815E+00
  37   37   19     Ho   67  --   9.89836598E+01  7.45991685E+01  2.94086500E+00  7.08399459E+00
  38   38   19     Ho   67  --   9.89836598E+01  7.45991685E+01  2.94086500E+00  7.08399459E+00
  39   39   20     Ho   67  --   1.01438624E+02  6.29530843E+01  2.41229446E+00  7.08886444E+00
  40   40   20     Ho   67  --   1.01438624E+02  6.29530843E+01  2.41229446E+00  7.08886444E+00
  41   41   21     Re   75  --   1.01331729E+02  6.91773702E+01  2.60101746E+00  1.23678149E+01
  42   42   21     Re   75  --   1.01331729E+02  6.91773702E+01  2.60101746E+00  1.23678149E+01
  43   43   22     Re   75  --   9.54830874E+01  7.04406565E+01  1.45557105E+00  1.21351506E+01
  44   44   23     Re   75  --   1.01992627E+02  7.10636913E+01 -3.34033276E+00  1.24365474E+01
  45   45   23     Re   75  --   1.01992627E+02  7.10636913E+01 -3.34033276E+00  1.24365474E+01
  46   46   22     Re   75  --   9.54830874E+01  7.04406565E+01  1.45557105E+00  1.21351506E+01
------------------------------------------------------------------------------------------------
  Sum                            2.27850157E+03  7.44426410E+02 -6.79565293E-11  1.49999998E+02
```

critic2 took 1.7 s, reading the grids included, with 16 threads (Intel(R) Xeon(R) Processor).

Then they were found with those settings in the hybrid HSE06.

```
       N       E                     dE             d eps       ncg     rms          rms(c)
DAV:   1    -0.255886424567E+03   -0.25589E+03   -0.44757E+00  2655   0.137E+01    0.345E+00
DAV:   2    -0.255920028923E+03   -0.33604E-01   -0.32934E-01  2880   0.521E+00    0.360E+00
DAV:   3    -0.255913327097E+03    0.67018E-02   -0.42574E-02  2880   0.217E+00    0.335E+00
DAV:   4    -0.255909566281E+03    0.37608E-02   -0.10736E-02  2370   0.900E-01    0.289E+00
DAV:   5    -0.255907038722E+03    0.25276E-02   -0.23822E-03  1605   0.480E-01    0.243E+00
DAV:   6    -0.255905499162E+03    0.15396E-02   -0.85531E-04  1215   0.373E-01    0.174E+00
DAV:   7    -0.255904756443E+03    0.74272E-03   -0.14985E-03  1320   0.422E-01    0.146E+00
DAV:   8    -0.255904411992E+03    0.34445E-03   -0.82127E-04  1170   0.363E-01    0.107E+00
DAV:   9    -0.255904256599E+03    0.15539E-03   -0.67572E-04  1140   0.378E-01    0.882E-01
DAV:  10    -0.255904186816E+03    0.69783E-04   -0.43776E-04  1080   0.357E-01    0.662E-01
DAV:  11    -0.255904167917E+03    0.18899E-04   -0.41267E-04  1080   0.367E-01    0.545E-01
DAV:  12    -0.255904176158E+03   -0.82417E-05   -0.38286E-04  1080   0.341E-01    0.402E-01
DAV:  13    -0.255904195903E+03   -0.19745E-04   -0.33748E-04  1080   0.339E-01    0.334E-01
DAV:  14    -0.255904219499E+03   -0.23596E-04   -0.29509E-04  1080   0.302E-01
   1 F= -.25590422E+03 E0= -.25590422E+03  d E =-.360884E-15
```

```
* Integrated atomic properties
# Integrable properties 1 to 4
# Id   cp   ncp   Name  Z   mult     Volume            Pop             Lap          electrons
  1    1    1      H    1   --   3.73540835E+01  1.38176456E+00 -1.87089385E-01  1.37550018E+00
  2    2    2      H    1   --   3.39773390E+01  1.33584587E+00 -1.21093053E+00  1.33119017E+00
  3    3    3      H    1   --   3.97698782E+01  1.31969431E+00 -1.12026510E+01  1.31475593E+00
  4    4    4      H    1   --   3.55341280E+01  1.31867870E+00  3.62622631E-02  1.31449134E+00
  5    5    5      H    1   --   3.52848295E+01  1.35121637E+00  8.32256610E-02  1.34522719E+00
  6    6    4      H    1   --   3.55340896E+01  1.31867513E+00  3.62677512E-02  1.31448873E+00
  7    7    6      H    1   --   4.10594855E+01  1.29612429E+00 -1.53524450E-01  1.29201951E+00
  8    8    7      H    1   --   4.26021028E+01  1.39320228E+00  9.44596690E+00  1.38726118E+00
  9    9    8      H    1   --   3.49499445E+01  1.33811693E+00  4.36339220E-01  1.33261618E+00
  10   10   9      H    1   --   3.51563425E+01  1.34664567E+00 -1.23526451E-01  1.34044544E+00
  11   11   1      H    1   --   3.73540162E+01  1.38176322E+00 -1.87090528E-01  1.37549914E+00
  12   12   10     H    1   --   2.67201512E+01  1.26125159E+00  1.76181494E-01  1.25685762E+00
  13   13   9      H    1   --   3.51564202E+01  1.34664975E+00 -1.23538308E-01  1.34044892E+00
  14   14   7      H    1   --   4.26019975E+01  1.39319845E+00  9.44563006E+00  1.38725707E+00
  15   15   11     H    1   --   3.35727049E+01  1.31848575E+00 -7.91628453E-01  1.31406770E+00
  16   16   12     H    1   --   3.34223285E+01  1.32181335E+00 -4.71074620E+00  1.31565988E+00
  17   17   13     H    1   --   3.60345874E+01  1.36397794E+00  1.17874030E+00  1.35700984E+00
  18   18   10     H    1   --   2.67201716E+01  1.26125221E+00  1.76144973E-01  1.25685890E+00
  19   19   14     H    1   --   3.55515802E+01  1.35659136E+00 -9.80408499E-02  1.35073606E+00
  20   20   14     H    1   --   3.55516319E+01  1.35659504E+00 -9.80333409E-02  1.35073906E+00
  21   21   11     H    1   --   3.35727096E+01  1.31848681E+00 -7.91758854E-01  1.31406811E+00
  22   22   6      H    1   --   4.10594219E+01  1.29612103E+00 -1.53518983E-01  1.29201715E+00
  23   23   15     H    1   --   4.36200273E+01  1.31907222E+00  2.27559287E-02  1.31495986E+00
  24   24   16     H    1   --   3.62585499E+01  1.30871996E+00 -3.20754842E-01  1.30543618E+00
  25   25   16     H    1   --   3.62585728E+01  1.30872274E+00 -3.20765974E-01  1.30543790E+00
  26   26   8      H    1   --   3.49498694E+01  1.33811380E+00  4.36335936E-01  1.33261305E+00
  27   27   3      H    1   --   3.97698987E+01  1.31969605E+00 -1.12026791E+01  1.31475772E+00
  28   28   15     H    1   --   4.36201009E+01  1.31907428E+00  2.27262425E-02  1.31496170E+00
  29   29   13     H    1   --   3.60345521E+01  1.36397729E+00  1.17874057E+00  1.35700893E+00
  30   30   17     H    1   --   2.59834836E+01  1.14731378E+00  1.68179748E-01  1.14640759E+00
  31   31   18     H    1   --   2.81695220E+01  1.33215135E+00  1.86915196E-01  1.32765947E+00
  32   32   5      H    1   --   3.52848473E+01  1.35121667E+00  8.32185285E-02  1.34522762E+00
  33   33   18     H    1   --   2.81695232E+01  1.33215032E+00  1.86911265E-01  1.32765849E+00
  34   34   12     H    1   --   3.34223858E+01  1.32181579E+00 -4.71055795E+00  1.31566217E+00
  35   35   2      H    1   --   3.39773051E+01  1.33584308E+00 -1.21090438E+00  1.33118835E+00
  36   36   17     H    1   --   2.59835479E+01  1.14731609E+00  1.68171514E-01  1.14640960E+00
  37   37   19     Ho   67  --   9.90736486E+01  7.45960134E+01  5.64758695E+00  7.08066090E+00
  38   38   19     Ho   67  --   9.90735327E+01  7.45960099E+01  5.64936657E+00  7.08065810E+00
  39   39   20     Ho   67  --   1.01367018E+02  6.29436710E+01  2.40570853E+00  7.07925903E+00
  40   40   20     Ho   67  --   1.01367038E+02  6.29436705E+01  2.40596579E+00  7.07925908E+00
  41   41   21     Re   75  --   1.02957698E+02  6.92372719E+01  1.32069814E+00  1.24268577E+01
  42   42   21     Re   75  --   1.02957638E+02  6.92372668E+01  1.32185071E+00  1.24268580E+01
  43   43   22     Re   75  --   9.72914330E+01  7.05048036E+01  1.36936534E+00  1.21985788E+01
  44   44   23     Re   75  --   1.03540016E+02  7.11204405E+01 -3.68055802E+00  1.24923381E+01
  45   45   23     Re   75  --   1.03540109E+02  7.11204526E+01 -3.68029968E+00  1.24923481E+01
  46   46   22     Re   75  --   9.72913118E+01  7.05048019E+01  1.36934167E+00  1.21985761E+01
------------------------------------------------------------------------------------------------
  Sum                            2.27850157E+03  7.44425736E+02 -6.60513866E-11  1.49999998E+02
```

The error bar is the root of the sum of the squares of the two changes in each element's mean. It covers the settings and the choice between these two functionals, and not the choice of how to divide space.

| Element | First run (e) | Lighter settings (e) | HSE06 (e) | ± |
| --- | --- | --- | --- | --- |
| Ho | +1.909 | +1.914 | +1.920 | 0.008 |
| Re | +0.731 | +0.687 | +0.627 | 0.074 |
| H | -0.334 | -0.327 | -0.318 | 0.011 |

Hirshfeld's rule divides space otherwise. It shares the density at each point among the atoms in proportion to their free, neutral densities, and usually gives smaller charges. Here it was applied to the smooth valence density of the first run.

```
* Integrated atomic properties
# Integrable properties 1 to 4
# Id   cp   ncp   Name  Z   mult     Volume            Pop             Lap          electrons
  1    1    1      H    1   --   2.58710887E+01  1.09335686E+00  2.89054835E-01  1.07401629E+00
  2    2    2      H    1   --   2.41816049E+01  1.07323248E+00  3.99934360E-01  1.05548387E+00
  3    3    3      H    1   --   2.86586755E+01  1.07981252E+00  3.20135718E-01  1.06283874E+00
  4    4    4      H    1   --   2.54711170E+01  1.06780229E+00  3.63381676E-01  1.05148945E+00
  5    5    5      H    1   --   2.52030832E+01  1.09253746E+00  3.18941389E-01  1.07294474E+00
  6    6    4      H    1   --   2.54711170E+01  1.06780229E+00  3.63381676E-01  1.05148945E+00
  7    7    6      H    1   --   2.96758827E+01  1.07078471E+00  3.12220080E-01  1.05550473E+00
  8    8    7      H    1   --   2.87944475E+01  1.09894683E+00  2.38343995E-01  1.08133123E+00
  9    9    8      H    1   --   2.52350100E+01  1.08571407E+00  3.42490269E-01  1.06665172E+00
  10   10   9      H    1   --   2.53870228E+01  1.09141117E+00  3.48193052E-01  1.07101024E+00
  11   11   1      H    1   --   2.58710887E+01  1.09335686E+00  2.89054835E-01  1.07401629E+00
  12   12   10     H    1   --   2.08776036E+01  1.07323885E+00  5.04454984E-01  1.05391910E+00
  13   13   9      H    1   --   2.53870228E+01  1.09141117E+00  3.48193052E-01  1.07101024E+00
  14   14   7      H    1   --   2.87944475E+01  1.09894683E+00  2.38343995E-01  1.08133123E+00
  15   15   11     H    1   --   2.43969935E+01  1.07144032E+00  3.98993539E-01  1.05405472E+00
  16   16   12     H    1   --   2.46585400E+01  1.08865164E+00  3.68264363E-01  1.06785073E+00
  17   17   13     H    1   --   2.52364992E+01  1.09224568E+00  3.10983177E-01  1.07146453E+00
  18   18   10     H    1   --   2.08776036E+01  1.07323885E+00  5.04454984E-01  1.05391910E+00
  19   19   14     H    1   --   2.51642651E+01  1.08976913E+00  3.12759183E-01  1.07053423E+00
  20   20   14     H    1   --   2.51642651E+01  1.08976913E+00  3.12759183E-01  1.07053423E+00
  21   21   11     H    1   --   2.43969935E+01  1.07144032E+00  3.98993539E-01  1.05405472E+00
  22   22   6      H    1   --   2.96758827E+01  1.07078471E+00  3.12220080E-01  1.05550473E+00
  23   23   15     H    1   --   3.03715161E+01  1.07524478E+00  2.76058544E-01  1.05989959E+00
  24   24   16     H    1   --   2.58462523E+01  1.06113829E+00  3.54431971E-01  1.04644815E+00
  25   25   16     H    1   --   2.58462523E+01  1.06113829E+00  3.54431971E-01  1.04644815E+00
  26   26   8      H    1   --   2.52350100E+01  1.08571407E+00  3.42490269E-01  1.06665172E+00
  27   27   3      H    1   --   2.86586755E+01  1.07981252E+00  3.20135718E-01  1.06283874E+00
  28   28   15     H    1   --   3.03715161E+01  1.07524478E+00  2.76058544E-01  1.05989959E+00
  29   29   13     H    1   --   2.52364992E+01  1.09224568E+00  3.10983177E-01  1.07146453E+00
  30   30   17     H    1   --   2.22856491E+01  1.03332245E+00  4.88281390E-01  1.02125427E+00
  31   31   18     H    1   --   2.08906089E+01  1.08553177E+00  5.11458789E-01  1.06532157E+00
  32   32   5      H    1   --   2.52030832E+01  1.09253746E+00  3.18941389E-01  1.07294474E+00
  33   33   18     H    1   --   2.08906089E+01  1.08553177E+00  5.11458789E-01  1.06532157E+00
  34   34   12     H    1   --   2.46585400E+01  1.08865164E+00  3.68264363E-01  1.06785073E+00
  35   35   2      H    1   --   2.41816049E+01  1.07323248E+00  3.99934360E-01  1.05548387E+00
  36   36   17     H    1   --   2.22856491E+01  1.03332245E+00  4.88281390E-01  1.02125427E+00
  37   37   19     Ho   67  --   1.48914385E+02  6.34911406E+01  6.21557384E-01  8.41665484E+00
  38   38   19     Ho   67  --   1.48914385E+02  6.34911406E+01  6.21557384E-01  8.41665484E+00
  39   39   20     Ho   67  --   1.50789237E+02  6.53479240E+01  7.13386520E-01  8.40505189E+00
  40   40   20     Ho   67  --   1.50789237E+02  6.53479240E+01  7.13386520E-01  8.40505189E+00
  41   41   21     Re   75  --   1.28011828E+02  7.17241081E+01 -2.68890574E+00  1.50533828E+01
  42   42   21     Re   75  --   1.28011828E+02  7.17241081E+01 -2.68890574E+00  1.50533828E+01
  43   43   22     Re   75  --   1.26175708E+02  7.48886037E+01 -2.53217002E+00  1.49486227E+01
  44   44   23     Re   75  --   1.27153769E+02  7.04263954E+01 -2.57224946E+00  1.50742699E+01
  45   45   23     Re   75  --   1.27153769E+02  7.04263954E+01 -2.57224946E+00  1.50742699E+01
  46   46   22     Re   75  --   1.26175708E+02  7.48886037E+01 -2.53217002E+00  1.49486227E+01
------------------------------------------------------------------------------------------------
  Sum                            2.27850157E+03  7.30604706E+02  2.42584175E-10  1.62000000E+02
```

critic2 took 13.2 s, reading the grids included, with 16 threads (AMD EPYC).

| Element | Valence | Mean N | Hirshfeld charge (e) | Bader charge (e) |
| --- | --- | --- | --- | --- |
| Ho | 9 | 8.411 | +0.589 | +1.909 |
| Re | 15 | 15.025 | -0.025 | +0.731 |
| H | 1 | 1.061 | -0.061 | -0.334 |

The nominal charges are oxidation states that were assumed with the composition, and not calculated, so they need not be this structure's. Against them the mean Bader charges are Ho +1.91 for +3 (64%), Re +0.73 for +4 (18%) and H -0.33 for -1 (33%).

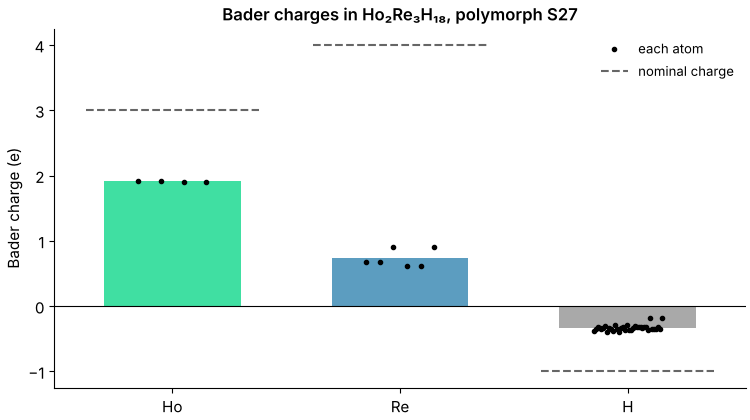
The Bader charge of each atom (dots) and each element's mean (bars), with the assumed nominal charges (dashed).

Neighbours are pairs with no third atom in the sphere that they span, and within 1.2 times either atom's nearest distance, with each distance scaled by the two covalent radii. A contact with under a fifth of the density of the densest one between the same elements is left out, as is one whose line dips twice. Along each pair's straight line the density of all electrons was interpolated, and its least value found. That lies close to the bond critical point of an unbent bond. It is low where closed shells touch, and higher where electrons are shared. Its place divides the distance into two radii.

| Pair | Distance (Å) | In the cell | Least density (e/Å³) | First radius (Å) | Second radius (Å) |
| --- | --- | --- | --- | --- | --- |
| Re1–H12 | 1.662 | 2 | 0.909 | 1.11 | 0.55 |
| Re3–H8 | 1.663 | 2 | 0.910 | 1.11 | 0.55 |
| Re3–H9 | 1.669 | 2 | 0.894 | 1.10 | 0.57 |
| Re2–H6 | 1.674 | 2 | 0.923 | 1.12 | 0.55 |
| Re3–H5 | 1.675 | 2 | 0.866 | 1.11 | 0.57 |
| Re3–H14 | 1.677 | 2 | 0.864 | 1.11 | 0.57 |
| Re2–H3 | 1.678 | 2 | 0.907 | 1.12 | 0.55 |
| Re1–H15 | 1.687 | 2 | 0.887 | 1.11 | 0.57 |
| Re1–H13 | 1.688 | 2 | 0.854 | 1.11 | 0.57 |
| Re1–H1 | 1.689 | 2 | 0.833 | 1.10 | 0.59 |
| Re1–H7 | 1.720 | 2 | 0.806 | 1.12 | 0.60 |
| Re2–H17 | 1.743 | 2 | 0.789 | 1.17 | 0.58 |
| Re2–H18 | 1.761 | 2 | 0.684 | 1.14 | 0.62 |
| Re1–H18 | 1.787 | 2 | 0.622 | 1.16 | 0.63 |
| Re1–H10 | 1.810 | 2 | 0.627 | 1.19 | 0.62 |
| Re2–H10 | 1.816 | 2 | 0.653 | 1.20 | 0.62 |
| Re2–H2 | 1.830 | 2 | 0.623 | 1.19 | 0.64 |
| Re2–H11 | 1.836 | 2 | 0.615 | 1.19 | 0.64 |
| Re2–H4 | 1.845 | 2 | 0.603 | 1.20 | 0.65 |
| Re3–H11 | 1.847 | 2 | 0.582 | 1.20 | 0.65 |
| Re3–H2 | 1.847 | 2 | 0.581 | 1.20 | 0.65 |
| Re2–H16 | 1.849 | 2 | 0.607 | 1.20 | 0.65 |
| Re3–H16 | 1.870 | 2 | 0.563 | 1.20 | 0.67 |
| Re3–H4 | 1.884 | 2 | 0.547 | 1.21 | 0.68 |
| Re1–H17 | 1.887 | 2 | 0.556 | 1.23 | 0.66 |
| Ho1–H7 | 2.303 | 2 | 0.222 | 1.36 | 0.94 |
| Ho1–H2 | 2.309 | 2 | 0.204 | 1.39 | 0.92 |
| Ho2–H11 | 2.322 | 2 | 0.199 | 1.37 | 0.95 |
| Ho1–H13 | 2.325 | 2 | 0.206 | 1.37 | 0.95 |
| Ho1–H3 | 2.332 | 2 | 0.207 | 1.38 | 0.96 |
| Ho1–H4 | 2.340 | 2 | 0.198 | 1.38 | 0.96 |
| Ho2–H18 | 2.345 | 2 | 0.188 | 1.38 | 0.96 |
| Ho1–H10 | 2.349 | 2 | 0.188 | 1.39 | 0.96 |
| Ho1–H12 | 2.382 | 2 | 0.183 | 1.41 | 0.98 |
| Ho1–H1 | 2.405 | 2 | 0.180 | 1.39 | 1.01 |
| Ho2–H6 | 2.410 | 2 | 0.180 | 1.42 | 0.99 |
| Ho2–H13 | 2.438 | 2 | 0.155 | 1.44 | 1.00 |
| Ho2–H14 | 2.444 | 2 | 0.189 | 1.42 | 1.03 |
| Ho2–H5 | 2.457 | 2 | 0.162 | 1.43 | 1.03 |
| Ho2–H16 | 2.462 | 2 | 0.156 | 1.43 | 1.03 |
| Ho1–H9 | 2.471 | 2 | 0.162 | 1.43 | 1.04 |
| Ho1–H12 | 2.472 | 2 | 0.164 | 1.43 | 1.04 |
| Ho2–H9 | 2.475 | 2 | 0.161 | 1.44 | 1.04 |
| Ho2–H8 | 2.507 | 2 | 0.147 | 1.45 | 1.05 |
| Ho2–H5 | 2.516 | 2 | 0.175 | 1.43 | 1.08 |
| Ho1–H1 | 2.550 | 2 | 0.138 | 1.45 | 1.10 |
| Ho2–H15 | 2.562 | 2 | 0.154 | 1.46 | 1.10 |
| Ho1–H14 | 2.586 | 2 | 0.135 | 1.47 | 1.11 |
| Ho1–H15 | 2.600 | 2 | 0.134 | 1.48 | 1.12 |
| Ho1–H8 | 2.617 | 2 | 0.125 | 1.49 | 1.13 |
| Ho2–H8 | 2.640 | 2 | 0.150 | 1.48 | 1.16 |
| Ho2–H9 | 2.687 | 2 | 0.143 | 1.50 | 1.18 |
| Ho2–H14 | 2.712 | 2 | 0.108 | 1.52 | 1.19 |
| Ho2–H7 | 2.715 | 2 | 0.100 | 1.55 | 1.17 |
| Ho1–H5 | 2.750 | 2 | 0.102 | 1.54 | 1.21 |

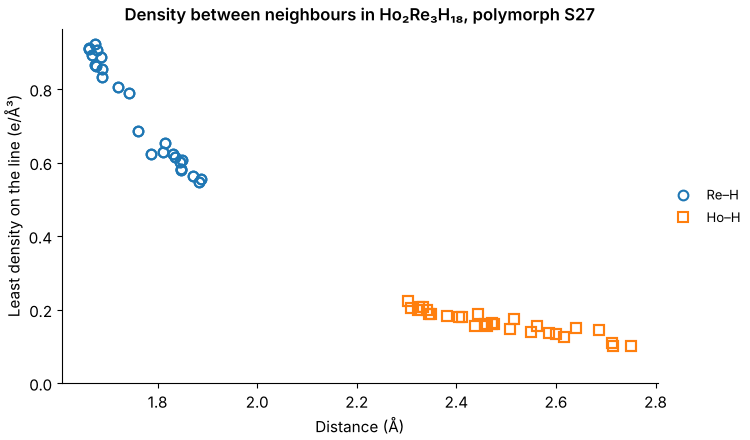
The least electron density on the straight line between each pair of neighbours, against their distance.

This is the density in e/Å³ along the densest contact of each pair of elements, against the share of the way from the first atom to the second.

| Share | Re–H, 1.67 Å | Ho–H, 2.30 Å |
| --- | --- | --- |
| 0.15 | 173 | 52.2 |
| 0.20 | 55.7 | 14.9 |
| 0.25 | 21.2 | 6.53 |
| 0.30 | 11 | 3.49 |
| 0.35 | 6.48 | 1.88 |
| 0.40 | 3.94 | 1 |
| 0.45 | 2.47 | 0.549 |
| 0.50 | 1.65 | 0.333 |
| 0.55 | 1.21 | 0.242 |
| 0.60 | 1.01 | 0.222 |
| 0.65 | 0.928 | 0.247 |
| 0.70 | 0.94 | 0.305 |
| 0.75 | 1.03 | 0.405 |
| 0.80 | 1.18 | 0.57 |
| 0.85 | 1.4 | 0.829 |

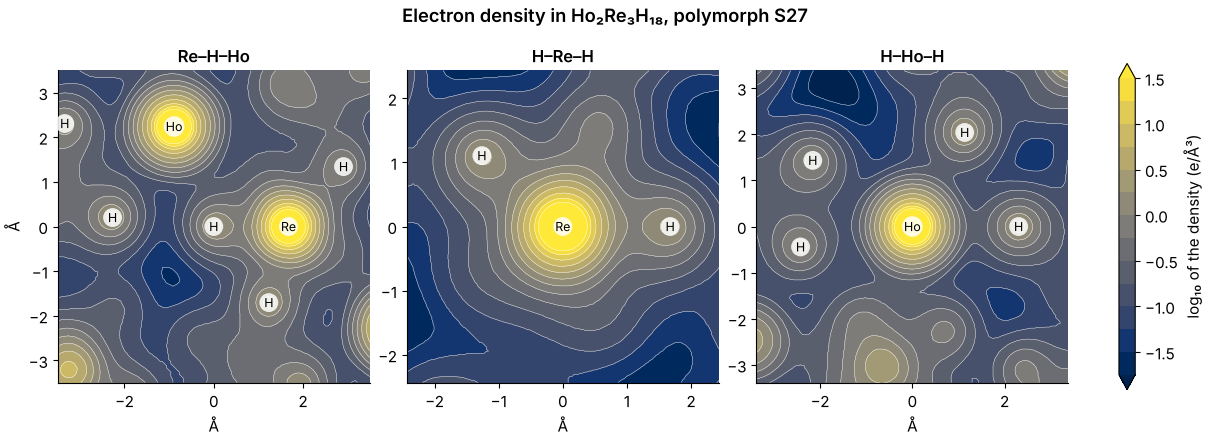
The density of all electrons in planes through Re–H–Ho, H–Re–H and H–Ho–H, with contours a quarter of a decade apart. Atoms within 0.35 Å of a plane are labelled.

The electron localisation function, ELF, is near 1 where electrons pair, 0.5 in a uniform gas, and near 0 between closed shells. It was found from the smooth valence orbitals on a grid of 40×40×50 points, so it is only qualitative near a nucleus, and means nothing inside the cores. These are its values along the same lines.

| Share | Re–H | Ho–H |
| --- | --- | --- |
| 0.25 | 0.82 | 0.24 |
| 0.30 | 0.80 | 0.35 |
| 0.35 | 0.73 | 0.38 |
| 0.40 | 0.63 | 0.34 |
| 0.45 | 0.50 | 0.25 |
| 0.50 | 0.40 | 0.17 |
| 0.55 | 0.37 | 0.14 |
| 0.60 | 0.44 | 0.23 |
| 0.65 | 0.58 | 0.49 |
| 0.70 | 0.76 | 0.79 |
| 0.75 | 0.90 | 0.94 |

| Pair | Mean ELF where the density is least |
| --- | --- |
| Re–H | 0.51 |
| Ho–H | 0.13 |

Its maxima above 0.6 that lie over 0.45 Å from every nucleus mark bonding pairs, lone pairs, or the closed outer shell of an anion or a cation. One this close to a heavy atom can lie inside its core. In a void with almost no density the function is unreliable. Those over 0.5 Å beyond the nearest atom's covalent radius aren't listed. This is the highest beside each site.

| Nearest site | ELF | Fractional position | Distance (Å) | Next nearest | Its distance (Å) |
| --- | --- | --- | --- | --- | --- |
| Re3 | 0.85 | 0.175 0.500 0.660 | 0.46 | H8 | 1.44 |
| Re1 | 0.84 | 0.275 0.000 0.280 | 0.48 | H10 | 1.43 |

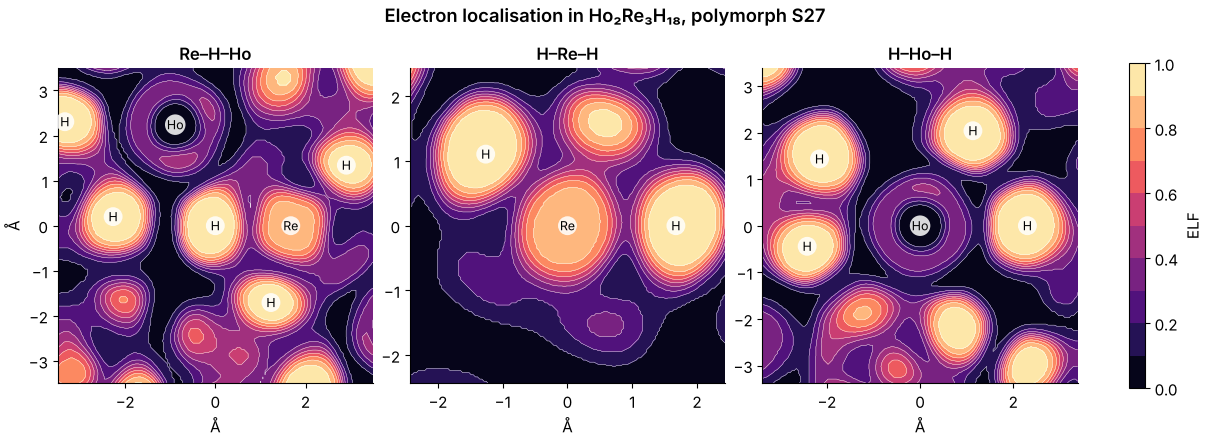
The electron localisation function of the valence electrons in planes through Re–H–Ho, H–Re–H and H–Ho–H. Atoms within 0.35 Å of a plane are labelled, and values inside their cores mean nothing. Any specks or ragged edges where the density is low are numerical noise.

VASP averages an electron's electrostatic energy in the smooth density over a small sphere round each nucleus. Between atoms of one element, a lower energy tends to bind the core electrons more tightly. It isn't a core level, which also feels exchange and correlation, and the true shape of the atom's own shells inside its sphere. So calculated core levels can split by more or less. These are VASP's values in eV, with the atoms in order of atomic number.

```
 average (electrostatic) potential at core
       1 -31.8576       2 -32.5795       3 -31.8135       4 -32.3408       5 -31.9148
       6 -32.3408       7 -31.7192       8 -31.4530       9 -32.0793      10 -32.1536
      11 -31.8576      12 -32.8768      13 -32.1536      14 -31.4530      15 -32.5386
      16 -32.2109      17 -32.1590      18 -32.8768      19 -31.8857      20 -31.8857
      21 -32.5386      22 -31.7192      23 -31.4821      24 -32.2587      25 -32.2587
      26 -32.0793      27 -31.8135      28 -31.4821      29 -32.1590      30 -32.6473
      31 -32.9940      32 -31.9148      33 -32.9940      34 -32.2109      35 -32.5795
      36 -32.6473      37 -37.3579      38 -37.3579      39 -37.3685      40 -37.3685
      41 -99.3607      42 -99.3607      43 -99.8217      44 -99.2785      45 -99.2785
      46 -99.8217
```

| Site | Energy at the core (eV) | Below the element's mean (eV) | Madelung potential of the Bader charges (V) | Of the nominal charges (V) |
| --- | --- | --- | --- | --- |
| Ho1 | -37.358 | -0.01 | -16.19 | -29.15 |
| Ho2 | -37.368 | +0.01 | -15.72 | -27.86 |
| Re1 | -99.361 | -0.13 | -10.01 | -45.92 |
| Re2 | -99.822 | +0.33 | -13.02 | -46.00 |
| Re3 | -99.278 | -0.21 | -9.41 | -43.17 |
| H1 | -31.858 | -0.31 | +5.02 | +13.19 |
| H2 | -32.580 | +0.41 | +2.71 | +14.79 |
| H3 | -31.814 | -0.35 | +2.70 | +10.14 |
| H4 | -32.341 | +0.18 | +2.30 | +13.74 |
| H5 | -31.915 | -0.25 | +4.70 | +14.26 |
| H6 | -31.719 | -0.45 | +1.88 | +8.79 |
| H7 | -31.453 | -0.71 | +3.69 | +10.86 |
| H8 | -32.079 | -0.09 | +4.15 | +12.68 |
| H9 | -32.154 | -0.01 | +4.53 | +13.76 |
| H10 | -32.877 | +0.71 | +3.56 | +15.15 |
| H11 | -32.539 | +0.37 | +2.49 | +14.33 |
| H12 | -32.211 | +0.05 | +4.57 | +12.12 |
| H13 | -32.159 | -0.01 | +4.67 | +11.86 |
| H14 | -31.886 | -0.28 | +4.81 | +13.60 |
| H15 | -31.482 | -0.68 | +2.50 | +9.86 |
| H16 | -32.259 | +0.09 | +1.78 | +13.16 |
| H17 | -32.647 | +0.48 | -0.65 | +9.50 |
| H18 | -32.994 | +0.83 | +3.93 | +16.59 |

The Madelung potentials are Ewald sums over point charges at the other nuclei. A higher one binds electrons more tightly, but it leaves out the atom's own charge and the shapes of its neighbours, so it need not follow small shifts. Their energy, E = ½ Σ qV, is -2.30 eV per atom with the Bader charges and -20.43 with the nominal ones.

## Thermal expansion and heat capacity of polymorph S27

The phonons here are calculated in the learned interatomic potential that was used for the structure search.

A harmonic crystal doesn't expand. A real one does because its frequencies change with strain, so that straining it can lower the phonons' free energy at the cost of some elastic energy. Two routes are taken. The first expands to first order about the static structure, which gives every direction. The second finds the least of the free energy over several volumes, which also gives the bulk modulus against temperature, but it keeps the static shape of the cell at each volume. Neither includes the change of frequency that the phonons' own amplitudes bring.

### Polymorph S27

The structure (P-1, 46 atoms) was taken from DFT and relaxed again in the learned potential, since phonons need a structure at rest in the forces that are used. Its volume went from 7.340 to 7.218 Å³ per atom, a change of −1.7%, and the furthest that an atom moved within the cell was 0.093 Å. The conventional cell is then a = 6.524, b = 6.543 and c = 8.362 Å, with α = 89.2°, β = 68.5° and γ = 88.1°.

The force constants come from moving each of the 46 atoms of the primitive cell by ±0.02 Å along three axes, in a supercell of 736 atoms whose shortest repeat is 18.2 Å. On a mesh of 8×8×6 wave vectors, which avoids Γ, the frequencies reach 63.29 THz and average 27.78 THz. The lowest is 0.27 THz, so none is imaginary.

The mesh's modes are spread as follows, per atom of the crystal. Each mode is divided among the elements by their shares of its kinetic energy.

| Frequency (THz) | All | H | Ho | Re |
| --- | --- | --- | --- | --- |
| 0.00 to 2.11 | 0.1447 | 0.0038 | 0.0875 | 0.0533 |
| 2.11 to 4.22 | 0.3895 | 0.0089 | 0.1685 | 0.2120 |
| 4.22 to 6.33 | 0.1230 | 0.0108 | 0.0023 | 0.1099 |
| 6.33 to 8.44 | 0.0447 | 0.0395 | 0.0007 | 0.0046 |
| 8.44 to 10.55 | 0.0759 | 0.0732 | 0.0008 | 0.0018 |
| 10.55 to 12.66 | 0.0489 | 0.0482 | 0.0002 | 0.0005 |
| 12.66 to 14.77 | 0.0427 | 0.0422 | 0.0001 | 0.0005 |
| 14.77 to 16.88 | 0.0768 | 0.0760 | 0.0001 | 0.0006 |
| 16.88 to 18.99 | 0.1110 | 0.1102 | 0.0002 | 0.0006 |
| 18.99 to 21.10 | 0.0853 | 0.0849 | 0.0001 | 0.0003 |
| 21.10 to 23.21 | 0.1548 | 0.1539 | 0.0001 | 0.0008 |
| 23.21 to 25.32 | 0.1732 | 0.1726 | 0.0001 | 0.0005 |
| 25.32 to 27.43 | 0.1958 | 0.1949 | 0.0001 | 0.0008 |
| 27.43 to 29.54 | 0.1382 | 0.1377 | 0.0000 | 0.0004 |
| 29.54 to 31.65 | 0.0870 | 0.0868 | 0.0000 | 0.0001 |
| 31.65 to 33.76 | 0.0652 | 0.0650 | 0.0000 | 0.0002 |
| 33.76 to 35.87 | 0.0652 | 0.0648 | 0.0000 | 0.0004 |
| 35.87 to 37.98 | 0.0890 | 0.0885 | 0.0000 | 0.0005 |
| 37.98 to 40.09 | 0.1067 | 0.1063 | 0.0000 | 0.0004 |
| 40.09 to 42.20 | 0.0874 | 0.0872 | 0.0000 | 0.0002 |
| 42.20 to 44.31 | 0.0865 | 0.0863 | 0.0000 | 0.0002 |
| 46.42 to 48.53 | 0.0435 | 0.0433 | 0.0000 | 0.0002 |
| 48.53 to 50.64 | 0.0217 | 0.0217 | 0.0000 | 0.0001 |
| 50.64 to 52.75 | 0.0217 | 0.0217 | 0.0000 | 0.0001 |
| 52.75 to 54.86 | 0.0435 | 0.0431 | 0.0000 | 0.0004 |
| 54.86 to 56.97 | 0.0072 | 0.0072 | 0.0000 | 0.0000 |
| 56.97 to 59.08 | 0.0998 | 0.0992 | 0.0000 | 0.0005 |
| 59.08 to 61.19 | 0.1756 | 0.1749 | 0.0000 | 0.0007 |
| 61.19 to 63.30 | 0.1957 | 0.1949 | 0.0000 | 0.0007 |

#### Heat capacity and entropy

With x = hν/kT, a mode adds k·x²eˣ/(eˣ − 1)² to the heat capacity, k[x/(eˣ − 1) − ln(1 − e⁻ˣ)] to the entropy, and hν/2 + kT ln(1 − e⁻ˣ) to the free energy. These are averaged over the mesh, and given per atom. The mean square frequency is 1153.97 THz², which corresponds to a Debye temperature of (h/k)·√(5⟨ν²⟩/3) = 2105 K.

| T (K) | Free energy (meV) | Energy (meV) | Entropy (k) | Cv (k) | Cv (J/(g K)) |
| --- | --- | --- | --- | --- | --- |
| 0 | 172.36 | 172.36 | 0.0000 | 0.0000 | 0.0000 |
| 30 | 172.31 | 172.49 | 0.0718 | 0.1714 | 0.0361 |
| 40 | 172.22 | 172.68 | 0.1347 | 0.2688 | 0.0567 |
| 50 | 172.07 | 172.95 | 0.2037 | 0.3500 | 0.0738 |
| 75 | 171.45 | 173.87 | 0.3749 | 0.4925 | 0.1039 |
| 100 | 170.47 | 175.04 | 0.5303 | 0.5877 | 0.1240 |
| 125 | 169.18 | 176.39 | 0.6700 | 0.6653 | 0.1403 |
| 150 | 167.59 | 177.90 | 0.7978 | 0.7387 | 0.1558 |
| 200 | 163.64 | 181.41 | 1.0309 | 0.8915 | 0.1881 |
| 250 | 158.73 | 185.60 | 1.2472 | 1.0535 | 0.2222 |
| 300 | 152.91 | 190.49 | 1.4536 | 1.2158 | 0.2564 |
| 350 | 146.22 | 196.07 | 1.6529 | 1.3713 | 0.2892 |
| 400 | 138.68 | 202.29 | 1.8456 | 1.5166 | 0.3199 |
| 450 | 130.32 | 209.12 | 2.0320 | 1.6503 | 0.3481 |
| 500 | 121.18 | 216.50 | 2.2123 | 1.7722 | 0.3738 |
| 600 | 100.62 | 232.71 | 2.5547 | 1.9824 | 0.4181 |
| 700 | 77.21 | 250.55 | 2.8735 | 2.1523 | 0.4540 |
| 800 | 51.16 | 269.70 | 3.1701 | 2.2888 | 0.4828 |
| 900 | 22.64 | 289.92 | 3.4463 | 2.3984 | 0.5059 |
| 1000 | −8.18 | 310.98 | 3.7037 | 2.4868 | 0.5245 |

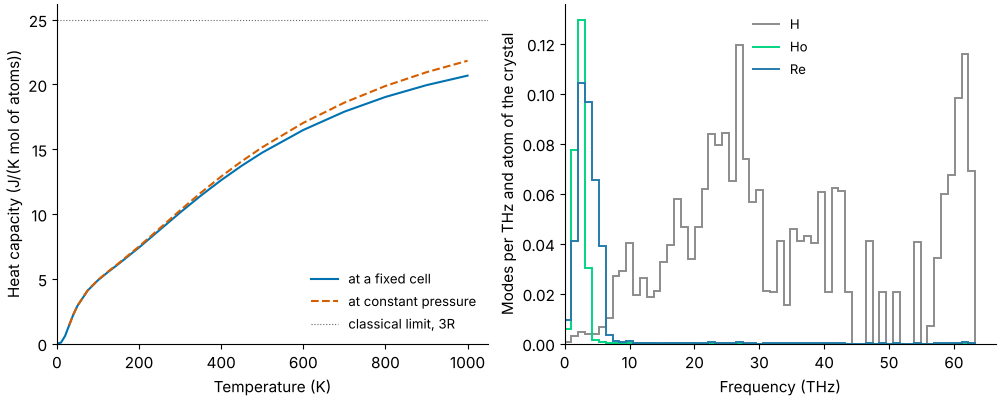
The lattice's heat capacity in S27 (left), and the density of the phonons from which it comes, divided among the elements by their shares of each mode's kinetic energy (right).

#### Stiffness

The cell was strained by ±0.6% in each of the six Voigt directions, with shears as engineering strains, and its atoms were relaxed each time. x, y and z are the Cartesian axes in which the conventional cell's unit vectors are a = (1.000, 0.000, 0.000), b = (0.033, 0.999, 0.000), c = (0.366, 0.001, 0.931). Stresses are in GPa, and positive in tension.

| Strain | xx | yy | zz | yz | xz | xy | Energy (meV/atom) | Largest shift (Å) |
| --- | --- | --- | --- | --- | --- | --- | --- | --- |
| +xx | 0.817 | 0.501 | 0.425 | 0.001 | 0.028 | −0.055 | 0.113 | 0.018 |
| −xx | −0.872 | −0.514 | −0.434 | 0.000 | −0.028 | 0.056 | 0.118 | 0.017 |
| +yy | 0.501 | 0.810 | 0.416 | −0.059 | 0.025 | −0.048 | 0.112 | 0.018 |
| −yy | −0.516 | −0.864 | −0.427 | 0.062 | −0.025 | 0.050 | 0.117 | 0.017 |
| +zz | 0.423 | 0.413 | 1.065 | 0.001 | 0.075 | −0.058 | 0.146 | 0.028 |
| −zz | −0.437 | −0.430 | −1.096 | 0.000 | −0.077 | 0.061 | 0.148 | 0.026 |
| +yz | 0.000 | −0.065 | −0.003 | 0.282 | −0.168 | 0.024 | 0.039 | 0.020 |
| −yz | −0.002 | 0.056 | −0.004 | −0.283 | 0.160 | −0.024 | 0.040 | 0.022 |
| +xz | 0.025 | 0.021 | 0.074 | −0.165 | 0.261 | −0.021 | 0.037 | 0.016 |
| −xz | −0.031 | −0.028 | −0.078 | 0.163 | −0.264 | 0.021 | 0.037 | 0.015 |
| +xy | −0.058 | −0.054 | −0.059 | 0.023 | −0.021 | 0.364 | 0.050 | 0.011 |
| −xy | 0.054 | 0.045 | 0.059 | −0.025 | 0.021 | −0.361 | 0.050 | 0.011 |

Each column of the stiffness is the difference between two such stresses over 0.012. So C₁₁ = (0.817 − (−0.872))/0.012 = 140.7 GPa. Making the matrix symmetric and giving it the relaxed structure's symmetry changes no entry by more than 0.1 GPa.

| C (GPa) | xx | yy | zz | yz | xz | xy |
| --- | --- | --- | --- | --- | --- | --- |
| xx | 140.7 | 84.7 | 71.6 | 0.1 | 4.7 | −9.3 |
| yy | 84.7 | 139.5 | 70.2 | −10.1 | 4.1 | −8.2 |
| zz | 71.6 | 70.2 | 180.1 | 0.1 | 12.7 | −9.9 |
| yz | 0.1 | −10.1 | 0.1 | 47.1 | −27.3 | 4.0 |
| xz | 4.7 | 4.1 | 12.7 | −27.3 | 43.8 | −3.5 |
| xy | −9.3 | −8.2 | −9.9 | 4.0 | −3.5 | 60.4 |

Its least eigenvalue is 16.6 GPa, so it resists every strain. Its inverse is the compliance S, and one over the sum of S's upper left nine entries is the static bulk modulus under even pressure, 98.7 GPa.

#### Grüneisen parameters

The force constants were calculated again in each of the twelve strained cells. A mode with eigenvector e and angular frequency ω then has γᵢ = −⟨e|∂D/∂εᵢ|e⟩/(2ω²) = −∂ln ω/∂εᵢ, where D is the dynamical matrix, and its volume parameter is the mean of γ along x, y and z. The optical modes at Γ are these. Modes within 0.005 THz share their mean. No separate long-range electric term is added to the phonons, so the splitting of longitudinal from transverse optical modes is missing at Γ and rough near it.

| Mode | THz | Mostly | γ xx | γ yy | γ zz | γ volume |
| --- | --- | --- | --- | --- | --- | --- |
| 4 | 1.88 | Ho 89% | −1.01 | 7.76 | 2.23 | 2.99 |
| 5 | 2.06 | Ho 83% | 4.37 | 3.80 | 3.02 | 3.73 |
| 6 | 2.19 | Ho 56% | 0.08 | 8.38 | 1.12 | 3.19 |
| 7 | 2.20 | Ho 76% | 2.02 | 1.46 | 0.88 | 1.45 |
| 8 | 2.28 | Ho 85% | 1.13 | 3.20 | 0.85 | 1.73 |
| 9 | 2.30 | Re 70% | 0.89 | 3.31 | 0.29 | 1.49 |
| 10 | 2.40 | Ho 67% | 1.52 | 0.49 | 2.02 | 1.34 |
| 11 | 2.49 | Ho 87% | 0.70 | 2.04 | 3.35 | 2.03 |
| 12 | 2.60 | Re 86% | 2.67 | 2.60 | 0.17 | 1.81 |
| 13 | 2.66 | Ho 64% | 5.24 | 0.62 | 1.60 | 2.48 |
| 14 | 2.67 | Ho 81% | 5.25 | 2.10 | 0.52 | 2.62 |
| 15 | 2.75 | Ho 69% | 2.03 | 4.60 | 2.61 | 3.08 |
| 16 | 2.87 | Re 63% | 1.20 | 1.54 | 1.49 | 1.41 |
| 17 | 2.93 | Ho 72% | 1.75 | 1.90 | 3.68 | 2.44 |
| 18 | 2.94 | Ho 61% | 0.80 | 2.46 | 2.53 | 1.93 |
| 19 | 3.23 | Re 71% | 1.61 | 1.00 | 1.50 | 1.37 |
| 20 | 3.29 | Re 62% | 3.12 | 0.99 | 0.76 | 1.62 |
| 21 | 3.34 | Re 83% | 4.06 | 1.45 | 0.46 | 1.99 |
| 22 | 3.53 | Re 82% | 0.58 | 0.76 | 1.16 | 0.83 |
| 23 | 3.58 | Re 87% | 1.26 | 1.37 | 1.24 | 1.29 |
| 24 | 3.70 | Re 88% | 0.76 | 1.24 | 2.28 | 1.43 |
| 25 | 4.25 | Re 94% | 1.67 | 1.35 | 0.72 | 1.24 |
| 26 | 4.68 | Re 95% | 0.47 | 1.17 | 1.98 | 1.21 |
| 27 | 4.75 | Re 97% | 0.93 | 0.95 | 1.54 | 1.14 |
| 28 | 5.21 | Re 95% | 0.49 | 1.01 | 2.00 | 1.17 |
| 29 | 5.36 | Re 82% | 2.34 | 1.08 | 1.30 | 1.57 |
| 30 | 5.76 | Re 96% | 1.03 | 0.57 | 1.56 | 1.06 |
| 31 | 7.06 | H 77% | 2.71 | 2.35 | 1.34 | 2.13 |
| 32 | 8.23 | H 98% | 5.76 | 2.06 | −0.62 | 2.40 |
| 33 | 8.42 | H 96% | −3.03 | −2.91 | −0.69 | −2.21 |
| 34 | 9.22 | H 98% | 0.90 | 3.06 | 6.46 | 3.47 |
| 35 | 10.33 | H 97% | −0.67 | 1.37 | 4.18 | 1.63 |
| 36 | 11.17 | H 98% | 0.91 | 0.50 | 1.79 | 1.07 |
| 37 | 11.23 | H 99% | 1.06 | 2.82 | 2.64 | 2.17 |
| 38 | 11.67 | H 99% | −0.08 | −1.03 | −0.38 | −0.50 |
| 39 | 13.51 | H 99% | 1.72 | 0.22 | 2.07 | 1.34 |
| 40 | 14.57 | H 99% | 1.46 | 1.08 | 0.79 | 1.11 |
| 41 | 14.59 | H 99% | 1.72 | 1.27 | 1.02 | 1.34 |
| 42 | 16.31 | H 100% | 0.38 | 0.02 | 1.77 | 0.72 |
| 43 | 16.36 | H 100% | 1.31 | 1.58 | 0.87 | 1.25 |
| 44 | 16.64 | H 99% | 1.13 | 0.20 | 0.92 | 0.75 |
| 45 | 17.27 | H 99% | 1.83 | 0.65 | 1.10 | 1.19 |
| 46 | 17.46 | H 99% | 1.98 | 0.67 | 0.89 | 1.18 |
| 47 | 17.53 | H 99% | 2.12 | 0.50 | 1.07 | 1.23 |
| 48 | 18.46 | H 99% | 1.39 | 1.10 | 1.27 | 1.25 |
| 49 | 18.96 | H 100% | 1.13 | 0.57 | 0.81 | 0.84 |
| 50 | 19.16 | H 100% | 1.11 | 0.85 | 0.90 | 0.95 |
| 51 | 20.79 | H 100% | 0.81 | 0.45 | 1.04 | 0.77 |
| 52 | 20.83 | H 100% | 0.92 | 0.76 | 0.67 | 0.78 |
| 53 | 21.38 | H 100% | 0.17 | 0.97 | 1.39 | 0.84 |
| 54 | 21.63 | H 100% | 0.47 | 1.25 | 0.98 | 0.90 |
| 55 | 21.67 | H 99% | 0.73 | 0.69 | 0.57 | 0.66 |
| 56 | 22.07 | H 99% | 0.26 | 0.37 | 1.39 | 0.67 |
| 57 | 22.48 | H 99% | 0.73 | 0.73 | 1.18 | 0.88 |
| 58 | 22.63 | H 99% | 0.43 | 0.50 | 0.54 | 0.49 |
| 59 | 22.69 | H 99% | 1.31 | 0.01 | 0.26 | 0.53 |
| 60 | 22.92 | H 99% | 0.81 | 0.76 | 0.79 | 0.78 |
| 61 | 23.47 | H 100% | 0.70 | 0.94 | 1.23 | 0.96 |
| 62 | 23.74 | H 100% | 0.78 | 0.60 | 0.53 | 0.64 |
| 63 | 24.07 | H 100% | 1.05 | 0.35 | 0.52 | 0.64 |
| 64 | 24.24 | H 100% | 0.71 | 1.01 | 0.61 | 0.78 |
| 65 | 24.33 | H 100% | 0.58 | 1.04 | 0.69 | 0.77 |
| 66 | 24.84 | H 100% | 0.81 | 0.56 | 0.59 | 0.66 |
| 67 | 24.85 | H 100% | 0.67 | 0.46 | 0.54 | 0.56 |
| 68 | 25.45 | H 99% | 0.71 | 0.59 | 0.64 | 0.64 |
| 69 | 25.71 | H 99% | 0.73 | 0.53 | 0.40 | 0.55 |
| 70 | 26.20 | H 100% | 0.94 | 0.36 | 0.34 | 0.55 |
| 71 | 26.33 | H 100% | 1.08 | 0.18 | 0.44 | 0.57 |
| 72 | 26.55 | H 99% | 0.62 | 0.44 | 0.58 | 0.55 |
| 73 | 26.60 | H 99% | 0.72 | 0.98 | 0.77 | 0.82 |
| 74 | 26.90 | H 100% | 0.93 | 0.34 | 0.30 | 0.52 |
| 75 | 26.98 | H 100% | 0.44 | 1.00 | 0.45 | 0.63 |
| 76 | 27.22 | H 100% | 0.94 | 0.50 | 0.31 | 0.58 |
| 77 | 27.29 | H 100% | 0.50 | 0.66 | 0.51 | 0.56 |
| 78 | 27.63 | H 100% | 0.60 | 0.33 | 0.74 | 0.56 |
| 79 | 27.90 | H 100% | 0.81 | 0.83 | 0.31 | 0.65 |
| 80 | 27.94 | H 100% | 0.66 | 0.56 | 0.49 | 0.57 |
| 81 | 28.50 | H 100% | 0.83 | 0.88 | 1.00 | 0.90 |
| 82 | 28.75 | H 100% | 0.75 | 0.87 | 1.04 | 0.89 |
| 83 | 29.13 | H 100% | 0.88 | 0.34 | 0.03 | 0.42 |
| 84 | 29.66 | H 100% | 0.81 | 0.73 | 0.26 | 0.60 |
| 85 | 30.45 | H 100% | 0.75 | 0.65 | 0.07 | 0.49 |
| 86 | 30.47 | H 100% | 0.83 | 0.54 | −0.12 | 0.42 |
| 87 | 30.84 | H 100% | 1.01 | 0.62 | 0.28 | 0.64 |
| 88 | 32.13 | H 99% | 0.97 | 0.62 | 0.79 | 0.79 |
| 89 | 33.65 | H 100% | 0.35 | 0.95 | 0.54 | 0.61 |
| 90 | 33.69 | H 100% | 0.43 | 0.88 | 0.62 | 0.64 |
| 91 | 34.94 | H 99% | 0.98 | 0.89 | 0.97 | 0.94 |
| 92 | 35.32 | H 100% | 1.15 | 0.74 | 1.76 | 1.22 |
| 93 | 35.51 | H 99% | 0.95 | 0.66 | 1.87 | 1.16 |
| 94 | 36.72 | H 100% | 0.28 | 0.57 | 1.36 | 0.74 |
| 95 | 36.77 | H 99% | 0.28 | 0.61 | 0.96 | 0.62 |
| 96 | 37.22 | H 99% | 0.73 | 0.27 | 1.25 | 0.75 |
| 97 | 37.93 | H 99% | 0.88 | 0.26 | 0.79 | 0.64 |
| 98 | 38.11 | H 99% | 0.50 | 0.79 | 1.04 | 0.78 |
| 99 | 38.61 | H 100% | 0.35 | 0.64 | 1.52 | 0.84 |
| 100 | 39.08 | H 100% | 0.95 | 0.58 | 0.99 | 0.84 |
| 101 | 39.47 | H 100% | 0.16 | 0.75 | 1.43 | 0.78 |
| 102 | 39.63 | H 100% | 0.10 | 0.54 | 1.04 | 0.56 |
| 103 | 41.10 | H 100% | 0.73 | 0.30 | 1.20 | 0.74 |
| 104 | 41.58 | H 100% | 0.24 | 0.56 | 1.04 | 0.62 |
| 105 | 41.80 | H 100% | 0.40 | 0.82 | 0.72 | 0.64 |
| 106 | 42.08 | H 100% | 0.99 | 0.43 | 0.75 | 0.72 |
| 107 | 42.26 | H 100% | 0.42 | 0.29 | 0.50 | 0.40 |
| 108 | 42.27 | H 100% | 0.46 | 0.08 | 0.51 | 0.35 |
| 109 | 42.94 | H 100% | 0.20 | 0.53 | 0.87 | 0.53 |
| 110 | 43.74 | H 100% | 0.45 | 0.43 | 0.78 | 0.55 |
| 111 | 46.66 | H 100% | 0.83 | 1.04 | 0.13 | 0.67 |
| 112 | 46.75 | H 100% | 1.05 | 1.17 | 0.50 | 0.91 |
| 113 | 48.63 | H 100% | 0.86 | 1.00 | 0.25 | 0.70 |
| 114 | 51.64 | H 100% | 0.97 | 0.97 | 0.63 | 0.86 |
| 115 | 54.16 | H 99% | 0.51 | 0.24 | 0.06 | 0.27 |
| 116 | 54.22 | H 99% | 0.51 | 0.25 | 0.07 | 0.28 |
| 117 | 56.94 | H 100% | 0.30 | 0.61 | 0.15 | 0.35 |
| 118 | 57.32 | H 100% | 0.32 | 0.68 | 0.26 | 0.42 |
| 119 | 58.17 | H 99% | 0.45 | 0.43 | 0.01 | 0.30 |
| 120 | 58.69 | H 99% | 0.37 | 0.24 | 0.33 | 0.31 |
| 121 | 59.08 | H 100% | 0.35 | 0.28 | −0.01 | 0.20 |
| 122 | 59.19 | H 100% | 0.36 | 0.27 | 0.07 | 0.23 |
| 123 | 59.78 | H 100% | 0.40 | 0.35 | 0.03 | 0.26 |
| 124 | 59.85 | H 99% | 0.49 | 0.42 | 0.12 | 0.34 |
| 125 | 59.95 | H 100% | 0.41 | 0.22 | 0.41 | 0.35 |
| 126 | 60.60 | H 100% | 0.24 | 0.35 | 0.28 | 0.29 |
| 127 | 60.69 | H 100% | 0.25 | 0.42 | 0.26 | 0.31 |
| 128 | 60.98 | H 100% | 0.24 | 0.38 | 0.40 | 0.34 |
| 129 | 61.07 | H 99% | 0.20 | 0.41 | 0.44 | 0.35 |
| 130 | 61.30 | H 100% | 0.15 | 0.43 | 0.34 | 0.31 |
| 131 | 61.37 | H 100% | 0.23 | 0.41 | 0.31 | 0.31 |
| 132 | 61.53 | H 100% | 0.35 | 0.37 | 0.15 | 0.29 |
| 133 | 61.75 | H 99% | 0.19 | 0.31 | 0.33 | 0.28 |
| 134 | 62.09 | H 99% | 0.26 | 0.29 | 0.35 | 0.30 |
| 135 | 62.22 | H 100% | 0.25 | 0.33 | 0.36 | 0.31 |
| 136 | 62.64 | H 100% | 0.17 | 0.27 | 0.32 | 0.26 |
| 137 | 63.12 | H 100% | 0.38 | 0.34 | 0.35 | 0.36 |
| 138 | 63.29 | H 100% | 0.25 | 0.30 | 0.33 | 0.29 |

Over the whole mesh, with the branches numbered by frequency at each wave vector:

| Branch | Range (THz) | Mean γ | Its standard deviation | Heat capacity at 300 K (k) | Mostly |
| --- | --- | --- | --- | --- | --- |
| 1 | 0.27 to 1.44 | 2.02 | 1.63 | 0.998 | Re 57% |
| 2 | 0.34 to 1.64 | 3.22 | 1.75 | 0.996 | Ho 50% |
| 3 | 0.59 to 1.82 | 2.80 | 0.95 | 0.995 | Ho 56% |
| 4 | 1.58 to 1.97 | 3.00 | 0.78 | 0.993 | Ho 67% |
| 5 | 1.81 to 2.09 | 2.88 | 0.63 | 0.992 | Ho 69% |
| 6 | 1.86 to 2.15 | 2.80 | 0.59 | 0.991 | Ho 72% |
| 7 | 1.98 to 2.23 | 2.67 | 0.52 | 0.991 | Ho 72% |
| 8 | 2.05 to 2.35 | 2.31 | 0.47 | 0.990 | Ho 68% |
| 9 | 2.09 to 2.45 | 2.19 | 0.43 | 0.989 | Ho 68% |
| 10 | 2.20 to 2.51 | 2.14 | 0.43 | 0.988 | Ho 61% |
| 11 | 2.32 to 2.59 | 2.03 | 0.39 | 0.987 | Ho 57% |
| 12 | 2.42 to 2.66 | 2.02 | 0.33 | 0.986 | Ho 51% |
| 13 | 2.54 to 2.77 | 1.98 | 0.41 | 0.985 | Re 51% |
| 14 | 2.64 to 2.94 | 1.93 | 0.39 | 0.984 | Re 54% |
| 15 | 2.71 to 3.00 | 1.89 | 0.36 | 0.983 | Ho 50% |
| 16 | 2.80 to 3.07 | 1.79 | 0.31 | 0.982 | Ho 50% |
| 17 | 2.85 to 3.16 | 1.71 | 0.30 | 0.981 | Re 49% |
| 18 | 2.97 to 3.27 | 1.72 | 0.24 | 0.980 | Re 52% |
| 19 | 3.09 to 3.35 | 1.69 | 0.19 | 0.978 | Re 51% |
| 20 | 3.16 to 3.47 | 1.52 | 0.22 | 0.977 | Re 58% |
| 21 | 3.24 to 3.57 | 1.43 | 0.19 | 0.976 | Re 68% |
| 22 | 3.35 to 3.86 | 1.33 | 0.18 | 0.974 | Re 80% |
| 23 | 3.51 to 3.98 | 1.33 | 0.21 | 0.971 | Re 81% |
| 24 | 3.68 to 4.26 | 1.23 | 0.15 | 0.968 | Re 88% |
| 25 | 3.88 to 4.45 | 1.28 | 0.14 | 0.963 | Re 91% |
| 26 | 4.24 to 4.74 | 1.16 | 0.07 | 0.957 | Re 94% |
| 27 | 4.69 to 5.02 | 1.15 | 0.15 | 0.951 | Re 92% |
| 28 | 4.93 to 5.31 | 1.13 | 0.17 | 0.946 | Re 93% |
| 29 | 5.22 to 5.73 | 1.45 | 0.21 | 0.938 | Re 81% |
| 30 | 5.67 to 5.85 | 1.06 | 0.03 | 0.933 | Re 94% |
| 31 | 5.96 to 7.66 | 2.11 | 0.30 | 0.909 | H 69% |
| 32 | 7.80 to 8.36 | −1.93 | 2.54 | 0.871 | H 95% |
| 33 | 8.24 to 9.23 | 0.64 | 2.09 | 0.856 | H 97% |
| 34 | 8.98 to 9.72 | 3.03 | 0.49 | 0.831 | H 96% |
| 35 | 9.41 to 10.39 | 2.47 | 0.65 | 0.814 | H 97% |
| 36 | 10.01 to 11.02 | 2.28 | 0.39 | 0.798 | H 97% |
| 37 | 10.45 to 12.06 | 1.56 | 0.23 | 0.767 | H 98% |
| 38 | 11.71 to 12.37 | −0.21 | 0.30 | 0.737 | H 99% |
| 39 | 12.58 to 13.88 | 1.14 | 0.22 | 0.698 | H 99% |
| 40 | 13.70 to 14.97 | 1.11 | 0.17 | 0.659 | H 99% |
| 41 | 14.63 to 15.59 | 1.16 | 0.15 | 0.628 | H 99% |
| 42 | 15.23 to 16.24 | 0.98 | 0.18 | 0.604 | H 99% |
| 43 | 15.90 to 16.84 | 1.04 | 0.11 | 0.577 | H 99% |
| 44 | 16.54 to 17.13 | 1.19 | 0.14 | 0.564 | H 99% |
| 45 | 16.88 to 17.60 | 1.15 | 0.12 | 0.550 | H 99% |
| 46 | 17.32 to 18.02 | 1.08 | 0.08 | 0.535 | H 99% |
| 47 | 17.48 to 18.68 | 1.06 | 0.07 | 0.521 | H 99% |
| 48 | 18.45 to 18.98 | 1.13 | 0.11 | 0.497 | H 99% |
| 49 | 18.79 to 19.19 | 1.11 | 0.13 | 0.489 | H 99% |
| 50 | 19.13 to 19.96 | 0.82 | 0.08 | 0.469 | H 100% |
| 51 | 19.74 to 20.74 | 0.79 | 0.08 | 0.447 | H 100% |
| 52 | 20.11 to 20.92 | 0.68 | 0.06 | 0.434 | H 100% |
| 53 | 20.65 to 21.50 | 0.72 | 0.10 | 0.419 | H 100% |
| 54 | 21.09 to 21.80 | 0.69 | 0.12 | 0.405 | H 100% |
| 55 | 21.32 to 22.10 | 0.69 | 0.12 | 0.397 | H 100% |
| 56 | 21.83 to 22.40 | 0.77 | 0.10 | 0.385 | H 99% |
| 57 | 22.19 to 22.68 | 0.75 | 0.09 | 0.376 | H 99% |
| 58 | 22.53 to 22.92 | 0.69 | 0.13 | 0.367 | H 99% |
| 59 | 22.72 to 23.15 | 0.71 | 0.08 | 0.362 | H 99% |
| 60 | 22.89 to 23.42 | 0.68 | 0.07 | 0.355 | H 99% |
| 61 | 23.30 to 23.59 | 0.84 | 0.08 | 0.346 | H 100% |
| 62 | 23.55 to 23.81 | 0.80 | 0.10 | 0.340 | H 100% |
| 63 | 23.73 to 24.19 | 0.83 | 0.09 | 0.333 | H 100% |
| 64 | 24.02 to 24.40 | 0.76 | 0.12 | 0.324 | H 100% |
| 65 | 24.30 to 24.51 | 0.59 | 0.09 | 0.320 | H 100% |
| 66 | 24.44 to 24.83 | 0.60 | 0.10 | 0.313 | H 100% |
| 67 | 24.70 to 25.20 | 0.61 | 0.08 | 0.307 | H 100% |
| 68 | 24.95 to 25.51 | 0.66 | 0.05 | 0.297 | H 100% |
| 69 | 25.50 to 25.78 | 0.63 | 0.03 | 0.287 | H 99% |
| 70 | 25.86 to 26.23 | 0.54 | 0.08 | 0.278 | H 100% |
| 71 | 26.10 to 26.54 | 0.55 | 0.12 | 0.271 | H 100% |
| 72 | 26.32 to 26.73 | 0.65 | 0.08 | 0.267 | H 99% |
| 73 | 26.45 to 26.76 | 0.64 | 0.08 | 0.264 | H 100% |
| 74 | 26.69 to 26.95 | 0.56 | 0.06 | 0.259 | H 100% |
| 75 | 26.85 to 27.19 | 0.60 | 0.05 | 0.254 | H 100% |
| 76 | 27.05 to 27.31 | 0.59 | 0.05 | 0.251 | H 100% |
| 77 | 27.25 to 27.57 | 0.56 | 0.05 | 0.246 | H 100% |
| 78 | 27.53 to 27.82 | 0.61 | 0.03 | 0.240 | H 100% |
| 79 | 27.69 to 28.01 | 0.60 | 0.03 | 0.236 | H 100% |
| 80 | 27.97 to 28.34 | 0.62 | 0.02 | 0.230 | H 100% |
| 81 | 28.42 to 28.60 | 0.86 | 0.04 | 0.222 | H 100% |
| 82 | 28.58 to 28.76 | 0.79 | 0.07 | 0.219 | H 99% |
| 83 | 28.74 to 29.20 | 0.53 | 0.07 | 0.213 | H 100% |
| 84 | 29.66 to 30.00 | 0.69 | 0.04 | 0.196 | H 100% |
| 85 | 30.12 to 30.42 | 0.42 | 0.03 | 0.188 | H 100% |
| 86 | 30.35 to 30.60 | 0.45 | 0.03 | 0.184 | H 100% |
| 87 | 30.77 to 30.97 | 0.66 | 0.02 | 0.178 | H 100% |
| 88 | 32.14 to 32.62 | 0.75 | 0.03 | 0.152 | H 99% |
| 89 | 33.61 to 33.67 | 0.61 | 0.01 | 0.135 | H 100% |
| 90 | 33.65 to 33.71 | 0.62 | 0.01 | 0.134 | H 100% |
| 91 | 34.64 to 35.05 | 0.99 | 0.06 | 0.120 | H 99% |
| 92 | 35.20 to 35.34 | 1.15 | 0.04 | 0.114 | H 99% |
| 93 | 35.44 to 35.69 | 1.20 | 0.02 | 0.110 | H 99% |
| 94 | 36.57 to 36.76 | 0.77 | 0.02 | 0.098 | H 100% |
| 95 | 36.75 to 36.80 | 0.61 | 0.01 | 0.097 | H 99% |
| 96 | 37.22 to 37.31 | 0.76 | 0.01 | 0.092 | H 99% |
| 97 | 37.77 to 37.93 | 0.68 | 0.02 | 0.087 | H 99% |
| 98 | 37.96 to 38.12 | 0.75 | 0.02 | 0.085 | H 99% |
| 99 | 38.61 to 38.71 | 0.81 | 0.02 | 0.079 | H 100% |
| 100 | 39.01 to 39.23 | 0.78 | 0.09 | 0.075 | H 100% |
| 101 | 39.07 to 39.59 | 0.74 | 0.07 | 0.074 | H 100% |
| 102 | 39.61 to 39.94 | 0.68 | 0.04 | 0.070 | H 100% |
| 103 | 40.78 to 41.12 | 0.75 | 0.01 | 0.061 | H 100% |
| 104 | 41.56 to 41.67 | 0.60 | 0.01 | 0.057 | H 100% |
| 105 | 41.76 to 41.86 | 0.64 | 0.00 | 0.056 | H 100% |
| 106 | 41.83 to 42.08 | 0.68 | 0.03 | 0.055 | H 100% |
| 107 | 42.19 to 42.29 | 0.38 | 0.02 | 0.053 | H 100% |
| 108 | 42.26 to 42.35 | 0.40 | 0.01 | 0.053 | H 100% |
| 109 | 42.89 to 43.02 | 0.56 | 0.01 | 0.049 | H 100% |
| 110 | 43.62 to 43.74 | 0.57 | 0.01 | 0.045 | H 100% |
| 111 | 46.56 to 46.66 | 0.68 | 0.00 | 0.032 | H 100% |
| 112 | 46.74 to 46.95 | 0.90 | 0.01 | 0.031 | H 100% |
| 113 | 48.63 to 48.66 | 0.71 | 0.00 | 0.025 | H 100% |
| 114 | 51.62 to 51.64 | 0.86 | 0.00 | 0.018 | H 100% |
| 115 | 54.14 to 54.22 | 0.28 | 0.00 | 0.013 | H 99% |
| 116 | 54.20 to 54.31 | 0.28 | 0.00 | 0.013 | H 99% |
| 117 | 56.93 to 57.05 | 0.36 | 0.01 | 0.009 | H 100% |
| 118 | 57.23 to 57.32 | 0.42 | 0.00 | 0.009 | H 100% |
| 119 | 58.17 to 58.43 | 0.30 | 0.00 | 0.008 | H 99% |
| 120 | 58.62 to 58.71 | 0.30 | 0.01 | 0.007 | H 99% |
| 121 | 58.87 to 59.11 | 0.23 | 0.03 | 0.007 | H 100% |
| 122 | 59.05 to 59.22 | 0.23 | 0.01 | 0.007 | H 100% |
| 123 | 59.14 to 59.78 | 0.27 | 0.03 | 0.007 | H 100% |
| 124 | 59.85 to 59.98 | 0.35 | 0.01 | 0.006 | H 100% |
| 125 | 59.95 to 60.68 | 0.30 | 0.02 | 0.006 | H 100% |
| 126 | 60.60 to 60.75 | 0.29 | 0.00 | 0.006 | H 100% |
| 127 | 60.68 to 60.84 | 0.30 | 0.01 | 0.006 | H 100% |
| 128 | 60.93 to 60.98 | 0.35 | 0.00 | 0.006 | H 100% |
| 129 | 61.03 to 61.15 | 0.37 | 0.01 | 0.005 | H 100% |
| 130 | 61.19 to 61.30 | 0.31 | 0.00 | 0.005 | H 100% |
| 131 | 61.22 to 61.39 | 0.30 | 0.01 | 0.005 | H 100% |
| 132 | 61.35 to 61.55 | 0.29 | 0.01 | 0.005 | H 100% |
| 133 | 61.71 to 61.77 | 0.28 | 0.00 | 0.005 | H 100% |
| 134 | 62.09 to 62.17 | 0.30 | 0.00 | 0.005 | H 99% |
| 135 | 62.21 to 62.28 | 0.31 | 0.00 | 0.005 | H 100% |
| 136 | 62.59 to 62.64 | 0.26 | 0.00 | 0.004 | H 100% |
| 137 | 63.04 to 63.12 | 0.35 | 0.00 | 0.004 | H 100% |
| 138 | 63.25 to 63.29 | 0.30 | 0.01 | 0.004 | H 100% |

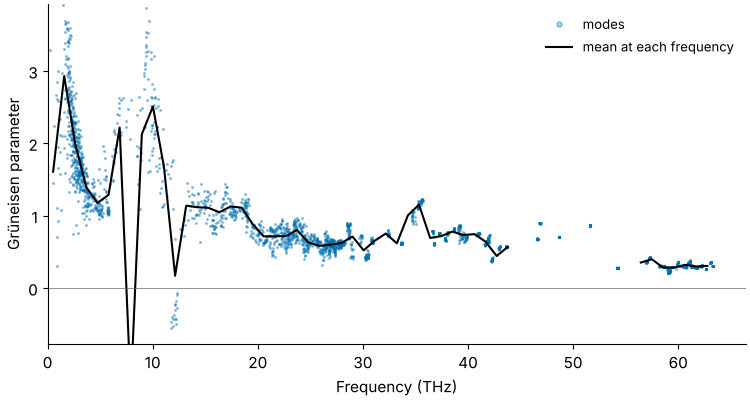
The volume Grüneisen parameters of 2,500 modes of S27 picked at random from the mesh, of which 30 lie outside the plot. A positive one softens as the crystal swells. Modes with a negative one hold 2.8% of the heat capacity at 300 K.

#### Expansion to first order

Warming at a fixed cell builds up a thermal pressure, positive in compression, whose slope with temperature is Σ c·γᵢ/V over the modes, where c is a mode's heat capacity. Letting the cell yield turns that into α = S·Σ c·γ/V. At 300 K, Cv = 1.2158 k per atom and V = 7.218 Å³ per atom, so Cv/V = 2.3255 MPa/K.

| Direction | γ, weighted by heat capacity | Thermal pressure's slope (MPa/K) | α (10⁻⁶/K) |
| --- | --- | --- | --- |
| xx | 1.469 | 3.416 | 12.74 |
| yy | 1.556 | 3.618 | 15.34 |
| zz | 1.285 | 2.989 | 5.88 |
| yz | −0.253 | −0.587 | −7.01 |
| xz | 0.255 | 0.594 | 5.75 |
| xy | 0.190 | 0.442 | 13.14 |

The first three add up to a volume coefficient of 34.0×10⁻⁶/K, and the shears are engineering strains. The tensor's principal values are 2.1, 11.1, 20.8×10⁻⁶/K. Zero-point motion alone swells the static cell by 2.29% in volume. The heat capacity at constant pressure adds T·V·α·C·α, which is 0.0204 k per atom at 300 K.

| T (K) | γ = αBV/Cv | α along a (10⁻⁶/K) | along b | along c | α volume | Volume over the static one (%) | Cp (J/(K mol of atoms)) |
| --- | --- | --- | --- | --- | --- | --- | --- |
| 30 | 2.369 | 1.19 | 7.57 | 0.72 | 7.87 | 2.294 | 1.426 |
| 40 | 2.233 | 2.32 | 10.17 | 1.41 | 11.63 | 2.303 | 2.238 |
| 50 | 2.138 | 3.36 | 11.86 | 2.06 | 14.50 | 2.316 | 2.916 |
| 75 | 1.996 | 5.28 | 13.90 | 3.36 | 19.05 | 2.359 | 4.109 |
| 100 | 1.912 | 6.52 | 14.64 | 4.31 | 21.78 | 2.410 | 4.912 |
| 125 | 1.846 | 7.46 | 14.94 | 5.07 | 23.80 | 2.467 | 5.568 |
| 150 | 1.782 | 8.29 | 15.08 | 5.73 | 25.51 | 2.529 | 6.192 |
| 200 | 1.655 | 9.88 | 15.26 | 6.86 | 28.59 | 2.664 | 7.495 |
| 250 | 1.538 | 11.39 | 15.49 | 7.86 | 31.39 | 2.814 | 8.882 |
| 300 | 1.441 | 12.74 | 15.77 | 8.75 | 33.95 | 2.978 | 10.278 |
| 350 | 1.364 | 13.91 | 16.09 | 9.54 | 36.25 | 3.154 | 11.624 |
| 400 | 1.303 | 14.90 | 16.41 | 10.23 | 38.28 | 3.340 | 12.891 |
| 450 | 1.253 | 15.75 | 16.74 | 10.84 | 40.07 | 3.536 | 14.065 |
| 500 | 1.212 | 16.46 | 17.05 | 11.36 | 41.64 | 3.740 | 15.146 |
| 600 | 1.151 | 17.59 | 17.62 | 12.20 | 44.20 | 4.170 | 17.033 |
| 700 | 1.107 | 18.41 | 18.11 | 12.83 | 46.17 | 4.622 | 18.593 |
| 800 | 1.075 | 19.03 | 18.52 | 13.30 | 47.68 | 5.092 | 19.877 |
| 900 | 1.051 | 19.50 | 18.86 | 13.65 | 48.86 | 5.575 | 20.939 |
| 1000 | 1.033 | 19.87 | 19.14 | 13.93 | 49.79 | 6.068 | 21.825 |

Under 30 K the mesh is too coarse for the few modes that count.

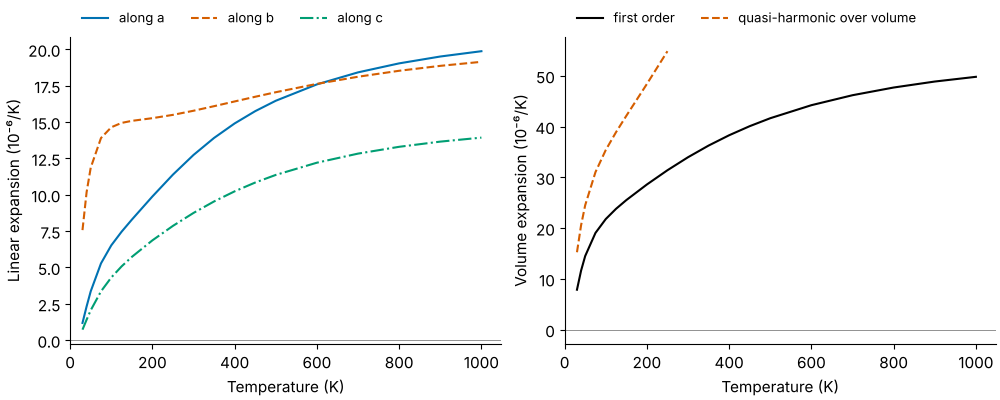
The coefficients of thermal expansion of S27, along the conventional cell's axes to first order (left) and of its volume (right). The quasi-harmonic curve ends where its least free energy leaves the volumes in the fit, or at 1,000 K.

#### The quasi-harmonic approximation over volume

At each of these volumes the cell's shape and the atoms were relaxed in the static potential, and the phonons were calculated again. Energies are in meV per atom, the static one being measured from the static minimum.

| Change (%) | Volume (Å³/atom) | Static energy | Static pressure (GPa) | Lowest mode (THz) | Mean (THz) | Phonons' free energy at 0 K | 300 K | 600 K | 900 K | In the fit |
| --- | --- | --- | --- | --- | --- | --- | --- | --- | --- | --- |
| −3.5 | 6.965 | 2.90 | 3.781 | 0.30 | 28.361 | 175.93 | 157.43 | 106.85 | 30.91 | yes |
| −2.0 | 7.074 | 0.92 | 2.081 | 0.29 | 28.116 | 174.42 | 155.55 | 104.29 | 27.53 | yes |
| −1.0 | 7.146 | 0.23 | 1.013 | 0.28 | 27.949 | 173.38 | 154.24 | 102.47 | 25.11 | yes |
| 0.0 | 7.218 | 0.00 | 0.000 | 0.27 | 27.784 | 172.36 | 152.91 | 100.62 | 22.64 | yes |
| 1.0 | 7.290 | 0.22 | −0.961 | 0.26 | 27.621 | 171.35 | 151.58 | 98.74 | 20.12 | yes |
| 2.0 | 7.362 | 0.86 | −1.869 | 0.25 | 27.457 | 170.33 | 150.20 | 96.77 | 17.47 | yes |
| 3.5 | 7.471 | 2.55 | −3.124 | 0.23 | 27.205 | 168.76 | 147.96 | 93.48 | 12.97 | yes |
| 5.0 | 7.579 | 5.05 | −4.251 | 0.26i | 26.995 | 167.47 | 146.33 | 91.28 | 10.09 | no |
| 7.0 | 7.723 | 9.49 | −5.582 | 1.09i | 26.708 | 165.69 | 144.19 | 88.53 | 6.62 | no |
| 9.5 | 7.904 | 16.55 | −6.840 | 1.66i | 26.419 | 163.92 | 142.81 | 87.69 | 6.31 | no |

Modes that are imaginary or under 0.1 THz are left out of the sums, and take their entropy with them. So the fit uses the longest run of volumes round the static one in which a real lowest mode keeps a third of its frequency, the share that is left out changes by under 0.05%, the cell relaxed, and the results lie on smooth curves.

The static energy is fitted by a third-order Birch–Murnaghan curve, which gives the calculated pressures within 0.02 GPa, and the phonons' free energy by a parabola, which misses it at 300 K by at most 0.041 meV per atom. Their sum F is least at the equilibrium volume. There B = V·∂²F/∂V², α = (∂s/∂V)/B with s the entropy, and Cp = Cv + T·V·B·α².

| T (K) | Volume (Å³/atom) | B (GPa) | α volume (10⁻⁶/K) | The same to first order | Cp (J/(K mol of atoms)) |
| --- | --- | --- | --- | --- | --- |
| 0 | 7.3970 | 87.6 | 0.0 | 0.0 | 0.000 |
| 50 | 7.4013 | 86.7 | 24.5 | 14.5 | 3.067 |
| 75 | 7.4065 | 85.8 | 31.0 | 19.1 | 4.245 |
| 100 | 7.4127 | 84.7 | 35.4 | 21.8 | 5.049 |
| 125 | 7.4195 | 83.7 | 38.9 | 23.8 | 5.720 |
| 150 | 7.4271 | 82.5 | 42.1 | 25.5 | 6.370 |
| 200 | 7.4439 | 80.2 | 48.4 | 28.6 | 7.747 |
| 250 | 7.4631 | 77.6 | 54.8 | 31.4 | 9.226 |

By 300 K the least free energy has left the volumes in the fit, and no value is given.

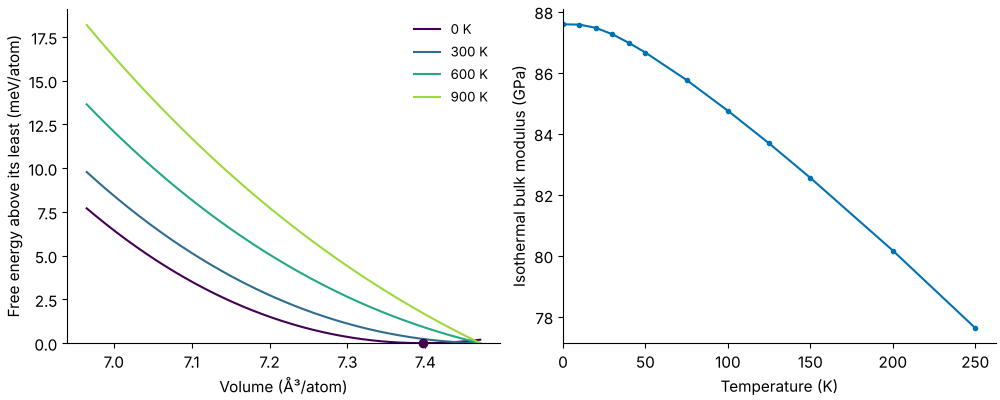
The fitted quasi-harmonic free energy of S27 against volume, each curve measured from its own lowest value, with a dot on each minimum that lies inside the range (left). The bulk modulus is the curvature at the minimum (right).

#### Error bars

The first-order calculation was repeated with a supercell of 322 atoms, a mesh of 6×6×4 and strains of ±1.0%. Its lowest mode is 0.38 THz. At 300 K the two runs give the following.

| Run | α along a (10⁻⁶/K) | along b | along c | α volume | γ = αBV/Cv | Static B (GPa) | Cp (J/(K mol of atoms)) | Entropy (J/(K mol of atoms)) |
| --- | --- | --- | --- | --- | --- | --- | --- | --- |
| Main | 12.74 | 15.77 | 8.75 | 33.95 | 1.44 | 98.71 | 10.28 | 12.09 |
| Repeated | 12.76 | 15.66 | 8.82 | 34.46 | 1.46 | 98.72 | 10.28 | 12.09 |

The route over volume ends at 250 K, so the two theories' difference there is carried to 300 K in proportion to the temperature.

The potential was tested against r²SCAN+rVV10 in a cell of 46 atoms of S27, at rest and with every atom moved at random by about 0.06 Å along each axis, one way and then the opposite way. The part of the forces that changes sign is harmonic, and the part that keeps its sign is anharmonic.

| Part | DFT's rms force (eV/Å) | The potential's over DFT's, by least squares | Rms miss |
| --- | --- | --- | --- |
| Harmonic | 0.9448 | 1.00 | 3% |
| Anharmonic | 0.1563 | 0.99 | 7% |

Scaling each set of constants to match DFT gives a further row. The expansion goes as the cubic constants over the square of the harmonic ones, γ as their plain ratio, B as the harmonic ones, and the entropy as −1.5R times their logarithm.

| Value | Source | Arithmetic | Change |
| --- | --- | --- | --- |
| Volume expansion, first order (10⁻⁶/K) | supercell, mesh and strain | 34.46 − 33.95 | 0.51 |
| Volume expansion, first order (10⁻⁶/K) | the two theories | (54.83 − 31.39) × 300/250 | 28.13 |
| Volume expansion, first order (10⁻⁶/K) | the potential against DFT | 33.95 × (1.00²/0.99 − 1) | 0.34 |
| Grüneisen parameter, αBV/Cv | supercell, mesh and strain | 1.46 − 1.44 | 0.02 |
| Grüneisen parameter, αBV/Cv | the two theories | 28.13 × 0.0424, which is BV/Cv in 10⁶ K | 1.19 |
| Grüneisen parameter, αBV/Cv | the potential against DFT | 1.44 × (1.00/0.99 − 1) | 0.01 |
| Cp (J/(K mol of atoms)) | supercell, mesh and strain | 10.28 − 10.28 | 0.00 |
| Cp (J/(K mol of atoms)) | the expansion's bar | 2 × 28.14/33.95 × 0.17, which is Cp − Cv | 0.28 |
| Vibrational entropy (J/(K mol of atoms)) | supercell, mesh and strain | 12.09 − 12.09 | 0.00 |
| Vibrational entropy (J/(K mol of atoms)) | the potential against DFT | 1.5R × ln 1.00 | 0.00 |
| Static bulk modulus (GPa) | supercell, mesh and strain | 98.72 − 98.71 | 0.01 |
| Static bulk modulus (GPa) | the potential against DFT | 98.71 × (1/1.00 − 1) | 0.00 |

A value's bar is the root of the sum of the squares of its changes, and at least one in the last place that is printed.

### The polymorph's values

| At 300 K | Value | Error bar | The bar covers |
| --- | --- | --- | --- |
| Volume expansion, first order (10⁻⁶/K) | 34.0 | ±28.1 | supercell, mesh and strain; the two theories; the potential against DFT |
| Grüneisen parameter, αBV/Cv | 1.44 | ±1.19 | supercell, mesh and strain; the two theories; the potential against DFT |
| Cp (J/(K mol of atoms)) | 10.28 | ±0.28 | supercell, mesh and strain; the expansion's bar |
| Vibrational entropy (J/(K mol of atoms)) | 12.09 | ±0.01 | supercell, mesh and strain; the potential against DFT |
| Static bulk modulus (GPa) | 98.7 | ±0.1 | supercell, mesh and strain; the potential against DFT |
| Cp (J/(g K)) | 0.261 | ±0.007 | supercell, mesh and strain; the expansion's bar |
| Debye temperature of the hot limit, from the mean square frequency (K) | 2105 | not calculated | nothing |

The linear expansion of S27 at 300 K, to first order and in 10⁻⁶/K, is:

| Run | Along a | Along b | Along c | Least principal value | Middle | Greatest |
| --- | --- | --- | --- | --- | --- | --- |
| Main | 12.7 | 15.8 | 8.8 | 2.1 | 11.1 | 20.8 |
| Repeated with other settings | 12.8 | 15.7 | 8.8 | 2.7 | 10.8 | 20.9 |

As a test, six supercells were drawn from the harmonic phonons' own distribution of displacements, with zero-point motion. This is the rms force that the harmonic constants miss in them, as a share of the whole, at the first of 100, 300 and 600 K where it passes 40%. A large share need not shift an element's mean frequency much.

| T (K) | All atoms of S27 | H | Ho | Re |
| --- | --- | --- | --- | --- |
| 100 | 38% | 37% | 48% | 39% |
| 300 | 42% | 42% | 59% | 40% |

No bar covers anharmonicity beyond the quasi-harmonic level or the functional's error. The test against DFT enters only as overall ratios of the forces in a fixed cell, and strains nothing, so the potential's error can be far over these bars, most of all in the bulk modulus. Even at 100 K the two routes give 21.8 and 35.4 × 10⁻⁶/K for S27, so their difference may be partly numerical. In S27 42% of the rms force at 300 K isn't harmonic, so its values at that temperature and above are rough. For Ho in S27 48% of the rms force isn't harmonic at 100 K, so that element's motion is rough from there. No separate long-range electric term is added to the phonons, so the splitting of longitudinal from transverse optical modes is missing at Γ and rough near it. Values above room temperature assume that the phase survives.

## Thermal conductivity of the lattice of polymorph S27

The phonons here are calculated in the learned interatomic potential that was used for the structure search.

Phonons carry heat in two ways. Each mode travels as a particle until it is scattered, which gives κ = Σ c·v·v·τ/V from its heat capacity c, group velocity v and lifetime τ. Where branches lie closer together than their widths, heat also passes between them like a wave. That second part, the coherence, comes from the terms of the Green–Kubo formula that join two different branches at one wave vector, each weighted by a Lorentzian of their difference in frequency with the sum of their widths. It is negligible in simple crystals, but its share grows with temperature, and it can dominate in large or soft cells. Both need the modes' widths, and so the cubic part of the energy.

### Polymorph S27

The structure (46 atoms in the primitive cell) is at rest in the potential, and its harmonic constants come from a supercell of 736 atoms.

#### How anharmonic it is

Six supercells were drawn at each temperature from the harmonic phonons' own distribution of displacements, with zero-point motion and without modes under 0.3 THz. The measure is the rms of the force that the harmonic constants miss, over the rms of the whole force. Perturbation theory is taken here to be rough where that passes 0.4.

| T (K) | All atoms | H | Ho | Re |
| --- | --- | --- | --- | --- |
| 100 | 0.380 | 0.367 | 0.478 | 0.391 |
| 300 | 0.421 | 0.421 | 0.591 | 0.404 |
| 600 | 0.557 | 0.564 | 0.717 | 0.510 |

#### Third-order force constants

Each atom of the primitive cell was moved by ±0.03 Å along each axis, together with each atom within 4.44 Å of it, in a supercell of 276 atoms. That took 83,808 supercells. From the force F on a third atom, Φ = −[F(+,+) − F(+,−) − F(−,+) + F(−,−)]/(4h²), where h is the step. The constants were kept for the 55,696 ordered sets of three atoms, the first in the primitive cell, that all lie within that range of one another. They should not depend on the order of the three, and averaging over the orders changed them by 0.73%. They should also sum to zero over any one atom, since moving the whole crystal costs nothing. The cut-off breaks that rule slightly, and restoring it changed them by 2.57%.

#### Widths

A mode decays into two others, or merges with one, at a rate given by the golden rule, and its width is that rate over 2π. The sum runs over a mesh of 100 wave vectors, of which 51 are distinct, with tetrahedra for the conservation of energy. Natural isotopes add a width that doesn't depend on temperature. Widths here are full widths in THz, and a lifetime is τ = 1/(2π × width). These are the optical modes at Γ. The rule fails for a mode that is wider than its frequency, and overstates the isotopes' width in a flat branch. No separate long-range electric term is added to the phonons, so the splitting of longitudinal from transverse optical modes is missing at Γ and rough near it.

| Mode | THz | Width at 100 K | 300 K | 600 K | From isotopes | Lifetime at 300 K (ps) |
| --- | --- | --- | --- | --- | --- | --- |
| 4 | 1.88 | 0.0384 | 0.1445 | 0.3118 | 0.0000 | 1.10 |
| 5 | 2.06 | 0.0276 | 0.1177 | 0.2875 | 0.0000 | 1.35 |
| 6 | 2.19 | 0.0415 | 0.1432 | 0.3035 | 0.0000 | 1.11 |
| 7 | 2.20 | 0.0242 | 0.0838 | 0.1817 | 0.0000 | 1.90 |
| 8 | 2.28 | 0.0089 | 0.0348 | 0.0777 | 0.0000 | 4.57 |
| 9 | 2.30 | 0.0257 | 0.0964 | 0.2152 | 0.0001 | 1.65 |
| 10 | 2.40 | 0.0297 | 0.1125 | 0.2430 | 0.0000 | 1.41 |
| 11 | 2.49 | 0.0291 | 0.1046 | 0.2255 | 0.0000 | 1.52 |
| 12 | 2.60 | 0.0315 | 0.1157 | 0.2446 | 0.0001 | 1.37 |
| 13 | 2.66 | 0.0227 | 0.0805 | 0.1737 | 0.0001 | 1.98 |
| 14 | 2.67 | 0.0167 | 0.0633 | 0.1390 | 0.0000 | 2.51 |
| 15 | 2.75 | 0.0349 | 0.1200 | 0.2569 | 0.0001 | 1.33 |
| 16 | 2.87 | 0.0484 | 0.1578 | 0.3268 | 0.0001 | 1.01 |
| 17 | 2.93 | 0.0179 | 0.0728 | 0.1691 | 0.0000 | 2.19 |
| 18 | 2.94 | 0.0284 | 0.1049 | 0.2295 | 0.0000 | 1.52 |
| 19 | 3.23 | 0.0300 | 0.0989 | 0.2148 | 0.0001 | 1.61 |
| 20 | 3.29 | 0.0312 | 0.1079 | 0.2327 | 0.0001 | 1.47 |
| 21 | 3.34 | 0.0303 | 0.1068 | 0.2245 | 0.0002 | 1.49 |
| 22 | 3.53 | 0.0184 | 0.0640 | 0.1353 | 0.0002 | 2.48 |
| 23 | 3.58 | 0.0343 | 0.1201 | 0.2547 | 0.0002 | 1.32 |
| 24 | 3.70 | 0.0217 | 0.0896 | 0.2337 | 0.0002 | 1.77 |
| 25 | 4.25 | 0.0620 | 0.2104 | 0.4571 | 0.0004 | 0.755 |
| 26 | 4.68 | 0.0928 | 0.3058 | 0.6536 | 0.0001 | 0.520 |
| 27 | 4.75 | 0.0404 | 0.1293 | 0.2672 | 0.0001 | 1.23 |
| 28 | 5.21 | 0.0532 | 0.1757 | 0.3735 | 0.0008 | 0.902 |
| 29 | 5.36 | 0.1183 | 0.4325 | 0.9504 | 0.0002 | 0.368 |
| 30 | 5.76 | 0.0575 | 0.2090 | 0.4550 | 0.0025 | 0.753 |
| 31 | 7.06 | 0.3303 | 1.5332 | 3.5094 | 0.0006 | 0.104 |
| 32 | 8.23 | 1.0077 | 3.5419 | 7.4228 | 0.0008 | 0.0449 |
| 33 | 8.42 | 0.5314 | 2.0694 | 4.5838 | 0.0023 | 0.0768 |
| 34 | 9.22 | 0.5219 | 2.2341 | 5.0810 | 0.0011 | 0.0712 |
| 35 | 10.33 | 0.7247 | 2.8152 | 6.4450 | 0.0043 | 0.0564 |
| 36 | 11.17 | 0.4261 | 1.7776 | 4.0259 | 0.0018 | 0.0894 |
| 37 | 11.23 | 2.1859 | 6.0690 | overdamped | 0.0010 | 0.0262 |
| 38 | 11.67 | 0.2660 | 0.9079 | 2.0404 | 0.0002 | 0.175 |
| 39 | 13.51 | 0.5064 | 1.6680 | 3.7147 | 0.0017 | 0.0953 |
| 40 | 14.57 | 0.4128 | 1.2237 | 2.6288 | 0.0014 | 0.130 |
| 41 | 14.59 | 0.3559 | 1.1401 | 2.5100 | 0.0023 | 0.139 |
| 42 | 16.31 | 1.0262 | 2.4934 | 5.0194 | 0.0010 | 0.0638 |
| 43 | 16.36 | 0.2531 | 1.0145 | 2.4081 | 0.0016 | 0.157 |
| 44 | 16.64 | 0.8653 | 2.4179 | 5.0800 | 0.0055 | 0.0657 |
| 45 | 17.27 | 0.4631 | 1.4972 | 3.5056 | 0.0078 | 0.106 |
| 46 | 17.46 | 0.6827 | 1.9285 | 4.3382 | 0.0035 | 0.0824 |
| 47 | 17.53 | 0.7860 | 2.0290 | 4.3679 | 0.0103 | 0.0780 |
| 48 | 18.46 | 0.4239 | 1.3617 | 3.1961 | 0.0023 | 0.117 |
| 49 | 18.96 | 0.8568 | 2.4758 | 5.4709 | 0.0121 | 0.0640 |
| 50 | 19.16 | 2.6495 | 5.0043 | 10.4215 | 0.0000 | 0.0318 |
| 51 | 20.79 | 0.9625 | 2.6042 | 5.2897 | 0.0121 | 0.0608 |
| 52 | 20.83 | 0.7652 | 2.5428 | 5.7841 | 0.0043 | 0.0625 |
| 53 | 21.38 | 0.7380 | 1.7314 | 3.6849 | 0.0042 | 0.0917 |
| 54 | 21.63 | 0.7411 | 1.9180 | 4.2774 | 0.0134 | 0.0824 |
| 55 | 21.67 | 0.9071 | 2.3964 | 5.0843 | 0.0099 | 0.0661 |
| 56 | 22.07 | 0.7623 | 2.0712 | 4.4538 | 0.0083 | 0.0765 |
| 57 | 22.48 | 1.0407 | 2.3424 | 4.6417 | 0.0169 | 0.0675 |
| 58 | 22.63 | 0.7820 | 2.0311 | 4.2432 | 0.0062 | 0.0781 |
| 59 | 22.69 | 1.0661 | 2.5589 | 5.4064 | 0.0116 | 0.0619 |
| 60 | 22.92 | 0.5585 | 1.5629 | 3.5778 | 0.0237 | 0.100 |
| 61 | 23.47 | 0.8503 | 2.4800 | 6.3304 | 0.0610 | 0.0626 |
| 62 | 23.74 | 0.6816 | 1.7284 | 3.5989 | 0.0055 | 0.0918 |
| 63 | 24.07 | 0.6006 | 1.7657 | 3.9110 | 0.0127 | 0.0895 |
| 64 | 24.24 | 0.6398 | 1.9343 | 4.4085 | 0.0246 | 0.0812 |
| 65 | 24.33 | 0.9756 | 2.2934 | 4.6566 | 0.0141 | 0.0690 |
| 66 | 24.84 | 0.7046 | 1.7662 | 3.7522 | 0.0113 | 0.0895 |
| 67 | 24.85 | 0.7973 | 1.8893 | 3.8975 | 0.0151 | 0.0836 |
| 68 | 25.45 | 1.1174 | 2.3672 | 4.6219 | 0.0047 | 0.0671 |
| 69 | 25.71 | 0.6695 | 1.5331 | 3.0293 | 0.0165 | 0.103 |
| 70 | 26.20 | 0.7671 | 1.8778 | 3.8100 | 0.0068 | 0.0845 |
| 71 | 26.33 | 0.8143 | 1.7538 | 3.4804 | 0.0183 | 0.0898 |
| 72 | 26.55 | 0.6916 | 1.5255 | 2.9882 | 0.0289 | 0.102 |
| 73 | 26.60 | 0.5033 | 1.0561 | 2.0219 | 0.0394 | 0.145 |
| 74 | 26.90 | 0.8349 | 1.9847 | 4.0829 | 0.0173 | 0.0795 |
| 75 | 26.98 | 0.6411 | 1.3535 | 2.7105 | 0.0198 | 0.116 |
| 76 | 27.22 | 0.5873 | 1.2684 | 2.5801 | 0.0539 | 0.120 |
| 77 | 27.29 | 0.4390 | 0.9347 | 1.8540 | 0.0112 | 0.168 |
| 78 | 27.63 | 0.7304 | 1.4506 | 2.8130 | 0.0290 | 0.108 |
| 79 | 27.90 | 0.9607 | 2.1454 | 4.1770 | 0.0441 | 0.0727 |
| 80 | 27.94 | 0.5391 | 1.1816 | 2.3743 | 0.0242 | 0.132 |
| 81 | 28.50 | 1.2655 | 2.4773 | 4.7823 | 0.1027 | 0.0617 |
| 82 | 28.75 | 0.8301 | 1.8537 | 3.9009 | 0.0246 | 0.0847 |
| 83 | 29.13 | 1.1930 | 2.8103 | 5.8887 | 0.0086 | 0.0565 |
| 84 | 29.66 | 0.8855 | 1.8481 | 3.7722 | 0.0000 | 0.0861 |
| 85 | 30.45 | 0.6436 | 1.2400 | 2.4924 | 0.0906 | 0.120 |
| 86 | 30.47 | 0.6065 | 1.1526 | 2.2796 | 0.1161 | 0.125 |
| 87 | 30.84 | 1.3872 | 2.8797 | 5.7005 | 0.1117 | 0.0532 |
| 88 | 32.13 | 2.6898 | 4.9832 | 9.3514 | 0.0000 | 0.0319 |
| 89 | 33.65 | 0.7119 | 1.1543 | 2.0583 | 0.5627 | 0.0927 |
| 90 | 33.69 | 0.7006 | 1.1450 | 2.0755 | the rule fails | none |
| 91 | 34.94 | 1.7563 | 5.8022 | 12.3302 | 0.0161 | 0.0274 |
| 92 | 35.32 | 3.7977 | 5.8436 | 10.1580 | 0.1404 | 0.0266 |
| 93 | 35.51 | 3.8608 | 7.0568 | 13.0174 | 0.0977 | 0.0222 |
| 94 | 36.72 | 2.6014 | 6.2939 | 12.3892 | 0.0503 | 0.0251 |
| 95 | 36.77 | 2.6301 | 6.4356 | 12.6713 | the rule fails | none |
| 96 | 37.22 | 2.0697 | 4.7543 | 9.1406 | 0.0000 | 0.0335 |
| 97 | 37.93 | 4.6209 | 8.2613 | 14.8588 | 0.0000 | 0.0193 |
| 98 | 38.11 | 3.6963 | 7.9623 | 15.0363 | 0.0523 | 0.0199 |
| 99 | 38.61 | 3.6095 | 7.0997 | 12.9947 | 0.0000 | 0.0224 |
| 100 | 39.08 | 2.9494 | 7.1765 | 13.9691 | 0.4504 | 0.0209 |
| 101 | 39.47 | 5.5377 | 12.2499 | 23.0358 | 0.0743 | 0.0129 |
| 102 | 39.63 | 2.8414 | 4.7861 | 8.3321 | 0.1011 | 0.0326 |
| 103 | 41.10 | 2.3539 | 4.7906 | 8.8205 | 0.0292 | 0.0330 |
| 104 | 41.58 | 7.9104 | 12.2515 | 20.4276 | 0.6098 | 0.0124 |
| 105 | 41.80 | 3.5019 | 5.4438 | 9.0750 | 0.3811 | 0.0273 |
| 106 | 42.08 | 2.4158 | 4.1377 | 7.1649 | 0.0000 | 0.0385 |
| 107 | 42.26 | 7.2817 | 9.8443 | 15.4365 | 0.3714 | 0.0156 |
| 108 | 42.27 | 4.3633 | 6.1488 | 9.8462 | 0.9092 | 0.0225 |
| 109 | 42.94 | 4.1563 | 6.5922 | 11.0376 | 1.2174 | 0.0204 |
| 110 | 43.74 | 3.2063 | 5.5826 | 9.6806 | 0.1133 | 0.0279 |
| 111 | 46.66 | 1.8638 | 3.2354 | 5.7334 | 0.0000 | 0.0492 |
| 112 | 46.75 | 1.5973 | 2.3214 | 3.8363 | 0.1143 | 0.0653 |
| 113 | 48.63 | 2.0357 | 3.1352 | 5.1417 | 0.0000 | 0.0508 |
| 114 | 51.64 | 1.4995 | 2.0254 | 3.1031 | 0.0000 | 0.0786 |
| 115 | 54.16 | 2.0621 | 2.1731 | 2.7494 | the rule fails | none |
| 116 | 54.22 | 1.9271 | 2.0896 | 2.7243 | the rule fails | none |
| 117 | 56.94 | 1.8549 | 2.1860 | 3.0404 | 0.8872 | 0.0518 |
| 118 | 57.32 | 2.0912 | 2.4189 | 3.3033 | 0.2036 | 0.0607 |
| 119 | 58.17 | 0.4088 | 0.6282 | 1.0265 | 0.0000 | 0.253 |
| 120 | 58.69 | 1.4939 | 1.6647 | 2.1709 | 0.5006 | 0.0735 |
| 121 | 59.08 | 0.2867 | 0.4366 | 0.7041 | 1.2764 | 0.0929 |
| 122 | 59.19 | 0.5030 | 0.6890 | 1.0434 | 1.2082 | 0.0839 |
| 123 | 59.78 | 0.5118 | 0.7089 | 1.0821 | 0.0036 | 0.223 |
| 124 | 59.85 | 0.6733 | 1.0971 | 1.8263 | 0.0000 | 0.145 |
| 125 | 59.95 | 0.8879 | 1.0445 | 1.4153 | 6.7309 | 0.0205 |
| 126 | 60.60 | 1.7630 | 1.9369 | 2.4673 | 0.2491 | 0.0728 |
| 127 | 60.69 | 0.6553 | 0.9106 | 1.3855 | 0.6794 | 0.100 |
| 128 | 60.98 | 0.4624 | 0.6097 | 0.9003 | the rule fails | none |
| 129 | 61.07 | 0.9148 | 1.0575 | 1.4088 | 0.8023 | 0.0856 |
| 130 | 61.30 | 0.5378 | 0.6460 | 0.8886 | 0.1384 | 0.203 |
| 131 | 61.37 | 0.3309 | 0.4128 | 0.5830 | 1.0751 | 0.107 |
| 132 | 61.53 | 0.3491 | 0.5248 | 0.8322 | 0.1521 | 0.235 |
| 133 | 61.75 | 0.1295 | 0.2273 | 0.3897 | the rule fails | none |
| 134 | 62.09 | 0.2107 | 0.3575 | 0.6001 | 0.0957 | 0.351 |
| 135 | 62.22 | 0.2463 | 0.3439 | 0.5219 | the rule fails | none |
| 136 | 62.64 | 0.5886 | 0.6727 | 0.8828 | 0.0000 | 0.237 |
| 137 | 63.12 | 0.2924 | 0.5151 | 0.8756 | 0.3310 | 0.188 |
| 138 | 63.29 | 0.2478 | 0.4197 | 0.7014 | the rule fails | none |

Over the whole mesh at 300 K, with the branches numbered by frequency and the means weighted by heat capacity:

| Branch | Mean THz | Heat capacity (kJ/(m³ K)) | Mean speed (km/s) | Mean width (THz) | Particle conductivity (mW/(m K)) |
| --- | --- | --- | --- | --- | --- |
| 1 | 1.00 | 41.1 | 1.450 | 0.1040 | 108.4 |
| 2 | 1.30 | 41.0 | 1.384 | 0.0902 | 149.8 |
| 3 | 1.59 | 40.9 | 1.131 | 0.0964 | 107.3 |
| 4 | 1.77 | 41.3 | 0.778 | 0.1168 | 17.7 |
| 5 | 1.93 | 41.3 | 0.561 | 0.1020 | 8.7 |
| 6 | 2.01 | 41.2 | 0.462 | 0.0948 | 6.8 |
| 7 | 2.11 | 41.2 | 0.480 | 0.0852 | 7.7 |
| 8 | 2.18 | 41.2 | 0.474 | 0.0925 | 6.9 |
| 9 | 2.29 | 41.1 | 0.552 | 0.0773 | 12.7 |
| 10 | 2.38 | 41.1 | 0.503 | 0.0797 | 9.8 |
| 11 | 2.47 | 41.0 | 0.508 | 0.0846 | 9.0 |
| 12 | 2.55 | 41.0 | 0.457 | 0.0842 | 8.2 |
| 13 | 2.65 | 41.0 | 0.472 | 0.0806 | 7.0 |
| 14 | 2.75 | 40.9 | 0.537 | 0.0907 | 10.0 |
| 15 | 2.84 | 40.9 | 0.418 | 0.1007 | 4.8 |
| 16 | 2.91 | 40.8 | 0.434 | 0.1054 | 4.9 |
| 17 | 3.00 | 40.8 | 0.495 | 0.1138 | 5.9 |
| 18 | 3.10 | 40.7 | 0.393 | 0.1075 | 4.0 |
| 19 | 3.20 | 40.7 | 0.425 | 0.1089 | 4.4 |
| 20 | 3.29 | 40.6 | 0.465 | 0.1239 | 5.3 |
| 21 | 3.41 | 40.6 | 0.470 | 0.1429 | 4.3 |
| 22 | 3.55 | 40.5 | 0.556 | 0.1426 | 5.7 |
| 23 | 3.71 | 40.4 | 0.629 | 0.1439 | 7.4 |
| 24 | 3.93 | 40.2 | 0.762 | 0.1626 | 10.4 |
| 25 | 4.19 | 40.1 | 0.694 | 0.2296 | 5.9 |
| 26 | 4.53 | 39.8 | 0.642 | 0.1703 | 6.7 |
| 27 | 4.86 | 39.6 | 0.388 | 0.2553 | 1.6 |
| 28 | 5.13 | 39.3 | 0.418 | 0.2308 | 1.9 |
| 29 | 5.51 | 39.0 | 0.550 | 0.4903 | 1.5 |
| 30 | 5.74 | 38.8 | 0.251 | 0.2280 | 0.7 |
| 31 | 6.72 | 37.8 | 1.687 | 1.7589 | 3.6 |
| 32 | 8.09 | 36.2 | 0.812 | 1.8355 | 0.9 |
| 33 | 8.60 | 35.6 | 1.161 | 2.4895 | 1.2 |
| 34 | 9.39 | 34.6 | 1.015 | 2.3628 | 1.0 |
| 35 | 9.90 | 33.9 | 1.203 | 2.7157 | 1.2 |
| 36 | 10.39 | 33.2 | 1.209 | 2.7898 | 1.1 |
| 37 | 11.28 | 31.9 | 1.716 | 2.9555 | 1.9 |
| 38 | 12.13 | 30.7 | 0.669 | 1.3478 | 0.8 |
| 39 | 13.20 | 29.0 | 1.729 | 2.0291 | 2.6 |
| 40 | 14.26 | 27.4 | 1.411 | 1.4756 | 2.4 |
| 41 | 15.11 | 26.1 | 1.147 | 1.4004 | 1.6 |
| 42 | 15.76 | 25.1 | 1.166 | 1.6686 | 1.4 |
| 43 | 16.49 | 24.0 | 0.937 | 1.9328 | 0.8 |
| 44 | 16.84 | 23.5 | 0.830 | 2.0550 | 0.6 |
| 45 | 17.23 | 22.9 | 0.915 | 1.7182 | 0.7 |
| 46 | 17.67 | 22.2 | 0.912 | 2.2462 | 0.5 |
| 47 | 18.05 | 21.7 | 1.318 | 2.1974 | 1.2 |
| 48 | 18.74 | 20.7 | 0.786 | 2.1747 | 0.5 |
| 49 | 18.97 | 20.3 | 0.585 | 2.1926 | 0.2 |
| 50 | 19.53 | 19.5 | 1.093 | 4.6561 | 0.3 |
| 51 | 20.18 | 18.6 | 1.172 | 2.6671 | 0.6 |
| 52 | 20.60 | 18.0 | 1.025 | 2.4473 | 0.5 |
| 53 | 21.06 | 17.4 | 0.926 | 2.4369 | 0.4 |
| 54 | 21.50 | 16.8 | 0.920 | 2.2474 | 0.4 |
| 55 | 21.74 | 16.5 | 1.047 | 2.0793 | 0.6 |
| 56 | 22.13 | 16.0 | 0.796 | 2.0533 | 0.3 |
| 57 | 22.45 | 15.6 | 0.674 | 2.0196 | 0.2 |
| 58 | 22.75 | 15.3 | 0.542 | 1.8525 | 0.2 |
| 59 | 22.92 | 15.0 | 0.627 | 1.7550 | 0.2 |
| 60 | 23.15 | 14.8 | 0.733 | 1.8495 | 0.3 |
| 61 | 23.46 | 14.4 | 0.466 | 2.2314 | 0.1 |
| 62 | 23.66 | 14.2 | 0.491 | 2.1411 | 0.1 |
| 63 | 23.95 | 13.8 | 0.811 | 1.9581 | 0.3 |
| 64 | 24.24 | 13.5 | 0.735 | 2.2008 | 0.3 |
| 65 | 24.42 | 13.3 | 0.375 | 1.8542 | 0.1 |
| 66 | 24.65 | 13.0 | 0.577 | 1.9116 | 0.1 |
| 67 | 24.88 | 12.8 | 0.607 | 1.8217 | 0.2 |
| 68 | 25.27 | 12.4 | 0.633 | 1.7584 | 0.2 |
| 69 | 25.65 | 12.0 | 0.345 | 2.2104 | 0.0 |
| 70 | 26.03 | 11.6 | 0.440 | 1.6958 | 0.1 |
| 71 | 26.32 | 11.3 | 0.538 | 1.6447 | 0.1 |
| 72 | 26.47 | 11.1 | 0.468 | 1.5332 | 0.1 |
| 73 | 26.62 | 11.0 | 0.347 | 1.4695 | 0.1 |
| 74 | 26.83 | 10.8 | 0.442 | 1.6599 | 0.1 |
| 75 | 27.03 | 10.6 | 0.483 | 1.7399 | 0.1 |
| 76 | 27.19 | 10.4 | 0.381 | 1.7743 | 0.1 |
| 77 | 27.40 | 10.2 | 0.419 | 1.4390 | 0.1 |
| 78 | 27.69 | 10.0 | 0.433 | 1.4074 | 0.1 |
| 79 | 27.87 | 9.8 | 0.459 | 1.4997 | 0.1 |
| 80 | 28.13 | 9.6 | 0.390 | 1.5789 | 0.1 |
| 81 | 28.52 | 9.2 | 0.241 | 2.2081 | 0.0 |
| 82 | 28.68 | 9.1 | 0.231 | 2.8616 | 0.0 |
| 83 | 28.94 | 8.9 | 0.536 | 2.8128 | 0.1 |
| 84 | 29.83 | 8.2 | 0.427 | 1.9958 | 0.0 |
| 85 | 30.26 | 7.8 | 0.362 | 1.2596 | 0.0 |
| 86 | 30.47 | 7.7 | 0.276 | 1.1213 | 0.0 |
| 87 | 30.84 | 7.4 | 0.207 | 2.7603 | 0.0 |
| 88 | 32.40 | 6.3 | 0.493 | 6.7487 | 0.0 |
| 89 | 33.64 | 5.6 | 0.067 | 2.0967 | 0.0 |
| 90 | 33.68 | 5.6 | 0.058 | the rule fails | 0.0 |
| 91 | 34.76 | 5.0 | 0.392 | 6.6159 | 0.0 |
| 92 | 35.27 | 4.7 | 0.169 | 6.2800 | 0.0 |
| 93 | 35.58 | 4.6 | 0.348 | 8.3132 | 0.0 |
| 94 | 36.65 | 4.1 | 0.226 | 6.9435 | 0.0 |
| 95 | 36.78 | 4.0 | 0.051 | the rule fails | 0.0 |
| 96 | 37.27 | 3.8 | 0.092 | 5.9215 | 0.0 |
| 97 | 37.84 | 3.6 | 0.181 | 7.6363 | 0.0 |
| 98 | 38.04 | 3.5 | 0.164 | 9.1699 | 0.0 |
| 99 | 38.66 | 3.3 | 0.100 | 6.8711 | 0.0 |
| 100 | 39.11 | 3.1 | 0.258 | 7.5392 | 0.0 |
| 101 | 39.30 | 3.1 | 0.728 | 7.3024 | 0.0 |
| 102 | 39.79 | 2.9 | 0.529 | 7.5201 | 0.0 |
| 103 | 40.96 | 2.6 | 0.335 | 6.7597 | 0.0 |
| 104 | 41.61 | 2.4 | 0.161 | 10.4023 | 0.0 |
| 105 | 41.82 | 2.3 | 0.126 | 6.7102 | 0.0 |
| 106 | 41.96 | 2.3 | 0.288 | 5.5226 | 0.0 |
| 107 | 42.24 | 2.2 | 0.099 | 8.6755 | 0.0 |
| 108 | 42.30 | 2.2 | 0.107 | 9.1978 | 0.0 |
| 109 | 42.96 | 2.0 | 0.148 | 7.2486 | 0.0 |
| 110 | 43.69 | 1.9 | 0.139 | 6.3259 | 0.0 |
| 111 | 46.60 | 1.3 | 0.101 | 4.8459 | 0.0 |
| 112 | 46.84 | 1.3 | 0.262 | 2.4515 | 0.0 |
| 113 | 48.65 | 1.1 | 0.031 | 7.8893 | 0.0 |
| 114 | 51.63 | 0.7 | 0.024 | 14.7839 | 0.0 |
| 115 | 54.17 | 0.5 | 0.081 | the rule fails | 0.0 |
| 116 | 54.26 | 0.5 | 0.110 | the rule fails | 0.0 |
| 117 | 56.99 | 0.4 | 0.146 | 3.4374 | 0.0 |
| 118 | 57.27 | 0.4 | 0.114 | 4.7936 | 0.0 |
| 119 | 58.30 | 0.3 | 0.410 | 1.5742 | 0.0 |
| 120 | 58.66 | 0.3 | 0.087 | 4.8211 | 0.0 |
| 121 | 59.03 | 0.3 | 0.375 | 1.6238 | 0.0 |
| 122 | 59.15 | 0.3 | 0.177 | 1.6937 | 0.0 |
| 123 | 59.38 | 0.3 | 0.786 | 1.1973 | 0.0 |
| 124 | 59.94 | 0.3 | 0.062 | 4.4423 | 0.0 |
| 125 | 60.36 | 0.2 | 0.959 | 2.6319 | 0.0 |
| 126 | 60.66 | 0.2 | 0.255 | 3.1265 | 0.0 |
| 127 | 60.73 | 0.2 | 0.400 | 2.7732 | 0.0 |
| 128 | 60.96 | 0.2 | 0.097 | the rule fails | 0.0 |
| 129 | 61.10 | 0.2 | 0.145 | 2.8508 | 0.0 |
| 130 | 61.24 | 0.2 | 0.136 | 1.8383 | 0.0 |
| 131 | 61.34 | 0.2 | 0.360 | 1.5985 | 0.0 |
| 132 | 61.45 | 0.2 | 0.274 | 1.3761 | 0.0 |
| 133 | 61.74 | 0.2 | 0.080 | the rule fails | 0.0 |
| 134 | 62.12 | 0.2 | 0.134 | 2.3728 | 0.0 |
| 135 | 62.24 | 0.2 | 0.070 | the rule fails | 0.0 |
| 136 | 62.62 | 0.2 | 0.064 | 3.3955 | 0.0 |
| 137 | 63.07 | 0.2 | 0.088 | 3.3249 | 0.0 |
| 138 | 63.28 | 0.2 | 0.042 | the rule fails | 0.0 |

The heat capacity comes to 2.32 MJ/(m³ K), and the last column to 0.576 W/(m K). The mean mode moves at 0.71 km/s and has a width of 1.2 THz, against a mean spacing between branches of 63.29/138 = 0.46 THz. Weighted by the particle conductivity, the median speed is 1.79 km/s, the median lifetime 3.1 ps and the median mean free path 5.1 nm.

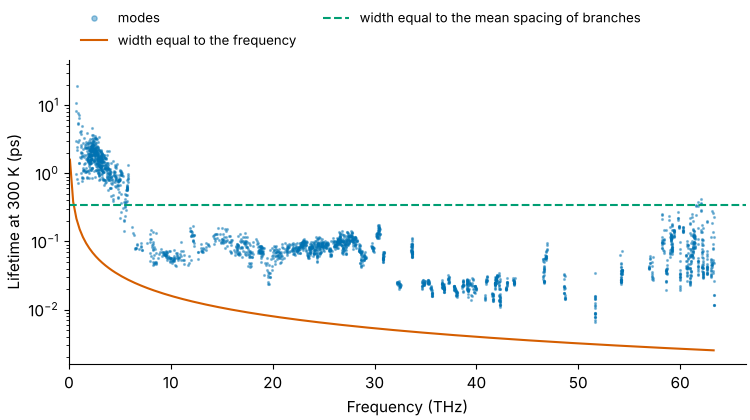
The lifetimes at 300 K of 2,500 modes of S27, picked at random from the mesh's distinct wave vectors. Modes below the dashed line overlap their neighbours, as do some above it where branches crowd. Below the solid line a mode would hardly oscillate, and none of those drawn lies there. The short lifetimes in flat branches from 33.7 THz up are probably artefacts of the rule for isotopes, which fails there.

#### The conductivity

Conductivities are in W/(m K). x, y and z are the Cartesian axes in which the conventional cell's unit vectors are a = (1.000, 0.000, 0.000), b = (0.033, 0.999, 0.000), c = (0.366, 0.001, 0.931).

| T (K) | xx | yy | zz | yz | xz | xy | Mean as particles | Mean between branches | Mean in total | Width ÷ frequency, capped at 100%, mean by heat capacity |
| --- | --- | --- | --- | --- | --- | --- | --- | --- | --- | --- |
| 50 | 4.185 | 4.619 | 4.317 | −0.245 | 0.366 | −0.209 | 4.305 | 0.068 | 4.374 | 0.6% |
| 100 | 2.024 | 2.229 | 2.006 | −0.126 | 0.144 | −0.134 | 1.926 | 0.160 | 2.086 | 1.7% |
| 150 | 1.440 | 1.587 | 1.395 | −0.094 | 0.078 | −0.099 | 1.222 | 0.251 | 1.474 | 3.3% |
| 200 | 1.220 | 1.335 | 1.166 | −0.077 | 0.047 | −0.079 | 0.892 | 0.348 | 1.240 | 5.2% |
| 300 | 1.111 | 1.186 | 1.046 | −0.057 | 0.018 | −0.059 | 0.576 | 0.538 | 1.115 | 9.0% |
| 400 | 1.128 | 1.181 | 1.052 | −0.046 | 0.006 | −0.045 | 0.424 | 0.696 | 1.120 | 12.7% |
| 500 | 1.169 | 1.210 | 1.080 | −0.039 | 0.000 | −0.031 | 0.335 | 0.818 | 1.153 | 16.1% |
| 600 | 1.210 | 1.243 | 1.105 | −0.033 | −0.002 | −0.019 | 0.277 | 0.909 | 1.186 | 19.4% |
| 750 | 1.260 | 1.287 | 1.131 | −0.026 | −0.003 | −0.003 | 0.220 | 1.006 | 1.226 | 24.1% |
| 900 | 1.296 | 1.319 | 1.145 | −0.021 | −0.003 | 0.010 | 0.183 | 1.070 | 1.253 | 28.4% |

At 300 K the principal values are 1.03, 1.08 and 1.24, and the terms between branches give 48% of the mean. From 300 to 600 K the mean goes as T to the power 0.09, where particles with a classical heat capacity would give −1. The value at 50 K hangs on few modes, and is the least sure.

With the heat capacity C, the mean conductivity gives the diffusivity κ/C, which sets how fast a change of temperature spreads, and the effusivity √(κC), which sets how much heat a surface takes up.

| T (K) | κ (W/(m K)) | C (MJ/(m³ K)) | Diffusivity (mm²/s) | Effusivity (W √s/(m² K)) |
| --- | --- | --- | --- | --- |
| 100 | 2.09 | 1.12 | 1.86 | 1530 |
| 300 | 1.11 | 2.32 | 0.480 | 1610 |
| 600 | 1.19 | 3.79 | 0.313 | 2120 |

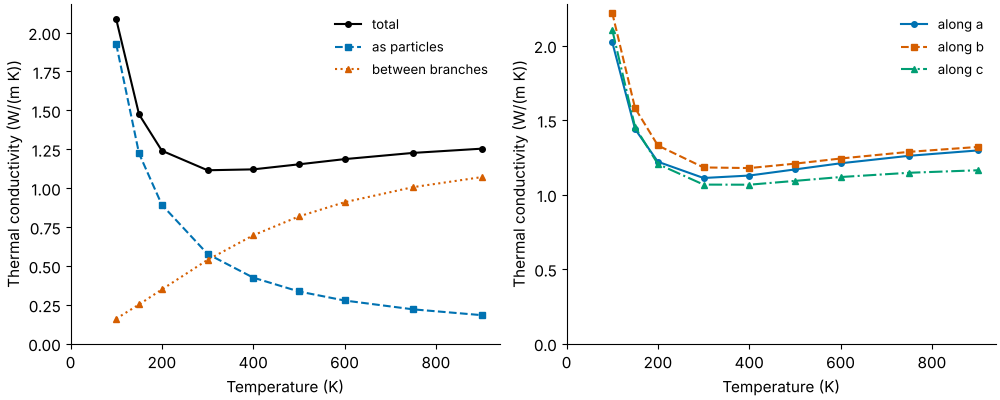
The lattice's thermal conductivity of S27, from the first run (on a mesh, with Lorentzian lines), as the mean over directions with its two parts (left), and in total along the conventional cell's axes (right).

#### Which phonons carry it

| Frequency (THz) | Particle conductivity at 300 K (mW/(m K)) |
| --- | --- |
| 0.00 to 3.16 | 490.8 |
| 3.16 to 6.33 | 55.0 |
| 6.33 to 9.49 | 6.1 |
| 9.49 to 12.66 | 5.4 |
| 12.66 to 15.82 | 7.4 |
| 15.82 to 18.99 | 4.9 |
| 18.99 to 22.15 | 3.2 |
| 22.15 to 25.32 | 2.3 |
| 25.32 to 28.48 | 1.0 |
| 28.48 to 31.65 | 0.2 |
| 31.65 to 34.81 | 0.0 |
| 34.81 to 37.98 | 0.0 |
| 37.98 to 41.14 | 0.0 |
| 41.14 to 44.31 | 0.0 |
| 44.31 to 47.47 | 0.0 |
| 47.47 to 50.64 | 0.0 |
| 50.64 to 53.80 | 0.0 |
| 53.80 to 56.97 | 0.0 |
| 56.97 to 60.13 | 0.0 |
| 60.13 to 63.30 | 0.0 |

| Mean free path up to (nm) | Share of the particle conductivity |
| --- | --- |
| 0.060 | 0.6% |
| 0.12 | 2.6% |
| 0.24 | 5.5% |
| 0.48 | 7.7% |
| 0.96 | 17.1% |
| 1.9 | 33.8% |
| 3.9 | 46.6% |
| 7.7 | 54.1% |
| 15 | 73.3% |
| 31 | 94.6% |

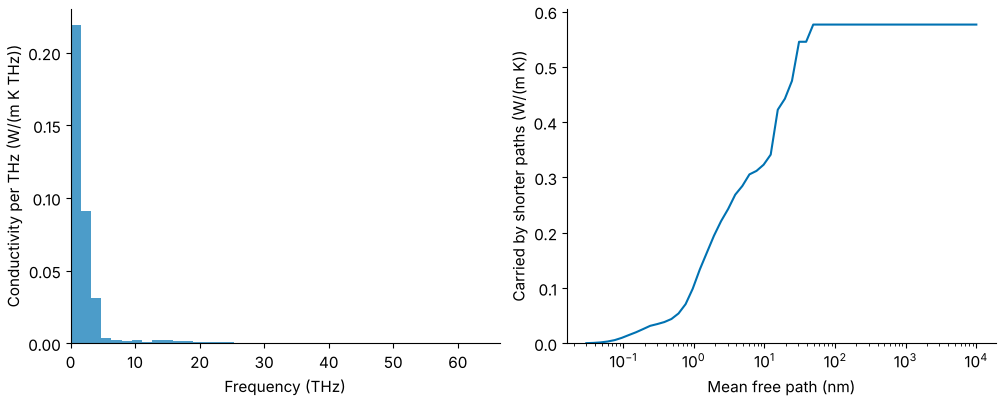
Which phonons of S27 carry the particle part of the conductivity at 300 K, by frequency (left) and accumulated over mean free path (right). Half of it comes from under 1.4 THz, and half from paths shorter than 5.1 nm.

Walls a distance L apart add a rate of about v/L to each mode. This is the mean conductivity with them, taking the terms between branches as unchanged, beside that of an isotopically pure crystal.

| T (K) | Large crystal | L = 10 nm | L = 30 nm | L = 100 nm | L = 1,000 nm | No isotopes |
| --- | --- | --- | --- | --- | --- | --- |
| 100 | 2.09 | 0.861 | 1.22 | 1.61 | 2.01 | 2.09 |
| 300 | 1.11 | 0.894 | 0.991 | 1.06 | 1.11 | 1.11 |
| 600 | 1.19 | 1.12 | 1.15 | 1.17 | 1.18 | 1.19 |

#### Convergence

At 300 K, as means over directions in W/(m K):

| Run | Wave vectors | Range of the constants (Å) | As particles | Between branches | Total |
| --- | --- | --- | --- | --- | --- |
| Main | 100 | 4.44 | 0.576 | 0.538 | 1.115 |
| Coarser mesh | 36 | 4.44 | 0.468 | 0.543 | 1.011 |
| Coarser mesh and shorter range | 36 | 3.64 | 0.427 | 0.559 | 0.986 |

The bar below also uses the test against r²SCAN+rVV10 that was made for the thermal expansion, in which the potential's harmonic forces were 1.00 times DFT's, and its anharmonic ones 0.99 times.

The runs' differences give an error bar on the mean at 300 K. Where the finer mesh gives more, what a mesh misses is taken to go as its spacing. The particle part goes as the harmonic constants to the power 3.5, over the square of the cubic ones, and the coherence roughly as the root of the harmonic ones. Scaling each set to match DFT's forces gives the last two rows.

| Source | Arithmetic | Change (W/(m K)) |
| --- | --- | --- |
| Mesh, carried on to an endless one | (1.115 − 1.011)/(∛(100/36) − 1) | 0.256 |
| Range of the constants | 0.986 − 1.011 | −0.025 |
| The potential against DFT, in the particle part | 0.576 × (0.99²/1.00^3.5 − 1) | −0.011 |
| The potential against DFT, in the coherence | 0.538 × (1/√1.00 − 1) | 0.000 |

The root of the sum of their squares is 0.257 W/(m K).

A finite mesh misses the longest sound waves, and relaxation times treat collisions that keep the crystal momentum as if they resisted the flow. Both tend to make the value too low, and leaving out four-phonon scattering and defects makes it too high.

### The polymorph's values

At 300 K the mean is 1.1 ± 0.3 W/(m K). That bar is the mean's alone, and covers the mesh and the range of the third-order constants, and the potential's difference from DFT. It doesn't cover the harmonic supercell's size, four-phonon scattering, the shift of frequencies with temperature or defects, which may matter more.

At 300 K S27 conducts 1.11, 1.18 and 1.07 W/(m K) along its conventional axes a, b and c. Half of its particle part comes from mean free paths under 5.1 nm, and grains of 30 nm would bring the mean down to 0.991 W/(m K).

In S27 the modes' widths at 300 K average 9% of their frequencies, counting none as over 100%, and modes wider than their frequency hold 0.0% of the heat capacity. The theory takes the widths to be small, so the value is far rougher than its bar. In S27 42% of the rms force at 300 K isn't harmonic, so its values at that temperature and above are rough. For Ho in S27 48% of the rms force isn't harmonic at 100 K, so that element's motion is rough from there. No separate long-range electric term is added to the phonons, so the splitting of longitudinal from transverse optical modes is missing at Γ and rough near it. The values are for a perfect crystal, and assume that the phase survives at each temperature.

The terms between branches here have Lorentzian lines, which overstate the pairs of modes that lie far apart in frequency. A rough test took the modes as damped oscillators instead, with 16 wave vectors, a small supercell and the widths found before. At 300 K it lowers the mean conductivity of S27 by 9%, or 12% in the worst direction. So the values with Lorentzians are probably too high by about that much, which their bars don't cover.

Further known sources of error: the Lorentzian lines, which overstate the terms between branches.

## Inelastic neutron scattering of polymorph S27

The phonons here are calculated in the learned interatomic potential that was used for the structure search.

A neutron that creates a phonon loses that phonon's energy, so the scattering at each momentum transfer Q maps the spectrum. For one mode of angular frequency ω and eigenvector e, the strength is |Σ b·exp(−Q·U·Q/2)·(Q·e)/√m|²·(n + 1)·ħ/(2ω). Σ runs over the primitive cell's N atoms, b is the natural element's coherent scattering length in pymatgen's table, U the atom's mean square displacement, m its mass and n the mode's occupation. The dynamical matrix is taken at Q with the atoms' positions in its phases, so e already holds the phase factor through which the atoms interfere. S(Q, E) is the sum of the strengths in an energy bin, averaged over the directions of Q, and divided by N and by the bin's width. Modes under 0.1 THz are left out.

### Polymorph S27

The phonons are the learned potential's, from a supercell of 736 atoms. In each of 40 shells of Q, 0.25 1/Å thick, 100 vectors were drawn at random. The table gives S(Q, E) in thousandths of fm² per meV and atom, averaged over ranges of Q in 1/Å. Empty rows are skipped. Below the optical modes the scattering comes from few of the vectors, and is the least sure. Warming fills the low modes, but its thermal factor also weakens every one-phonon line, so the warm spectrum can lie under the cold one at high energies.

| Energy (meV) | 20 K, Q 0 to 2 | 20 K, Q 2 to 4 | 20 K, Q 4 to 6 | 20 K, Q 6 to 8 | 20 K, Q 8 to 10 | 300 K, Q 2 to 10 |
| --- | --- | --- | --- | --- | --- | --- |
| 0.0 to 2.6 | 0.2 | 2.4 | 4.6 | 20.6 | 20.6 | 88.0 |
| 2.6 to 5.2 | 0.8 | 14.4 | 21.5 | 54.8 | 63.4 | 167.1 |
| 5.2 to 7.8 | 1.9 | 20.6 | 36.9 | 71.7 | 96.2 | 164.3 |
| 7.8 to 10.4 | 3.3 | 25.0 | 58.0 | 102.5 | 138.7 | 184.2 |
| 10.4 to 13.0 | 2.2 | 23.5 | 44.5 | 86.4 | 117.2 | 129.7 |
| 13.0 to 15.6 | 1.3 | 15.9 | 29.8 | 53.8 | 75.7 | 74.8 |
| 15.6 to 18.1 | 0.5 | 7.4 | 13.4 | 23.2 | 31.5 | 29.1 |
| 18.1 to 20.7 | 0.6 | 6.1 | 10.6 | 17.8 | 24.2 | 20.4 |
| 20.7 to 23.3 | 0.5 | 8.1 | 12.3 | 19.4 | 22.0 | 18.2 |
| 23.3 to 25.9 | 0.3 | 4.6 | 8.3 | 11.9 | 14.6 | 11.1 |
| 25.9 to 28.5 | 0.2 | 6.9 | 9.3 | 15.6 | 9.6 | 8.4 |
| 28.5 to 31.1 | 0.1 | 5.8 | 8.5 | 10.6 | 7.1 | 6.1 |
| 31.1 to 33.7 | 0.2 | 11.8 | 17.0 | 21.2 | 16.2 | 12.2 |
| 33.7 to 36.3 | 0.5 | 20.8 | 25.9 | 38.6 | 22.7 | 19.6 |
| 36.3 to 38.9 | 0.4 | 11.0 | 16.5 | 20.7 | 14.9 | 10.8 |
| 38.9 to 41.5 | 0.8 | 17.9 | 25.9 | 31.8 | 21.0 | 16.6 |
| 41.5 to 44.1 | 0.9 | 16.9 | 25.1 | 29.3 | 21.8 | 15.3 |
| 44.1 to 46.7 | 0.2 | 7.0 | 12.2 | 14.9 | 10.9 | 7.2 |
| 46.7 to 49.3 | 0.2 | 5.6 | 10.1 | 13.8 | 8.4 | 6.1 |
| 49.3 to 51.9 | 0.6 | 10.1 | 17.7 | 22.5 | 13.9 | 10.7 |
| 51.9 to 54.4 | 0.4 | 5.0 | 8.0 | 11.1 | 8.7 | 5.9 |
| 54.4 to 57.0 | 0.4 | 6.9 | 8.4 | 13.1 | 8.1 | 6.6 |
| 57.0 to 59.6 | 0.5 | 7.8 | 12.1 | 14.5 | 11.0 | 8.0 |
| 59.6 to 62.2 | 0.4 | 6.9 | 11.0 | 13.9 | 9.4 | 7.1 |
| 62.2 to 64.8 | 0.6 | 8.9 | 16.3 | 19.1 | 13.2 | 10.1 |
| 64.8 to 67.4 | 0.6 | 7.3 | 11.0 | 16.8 | 13.6 | 8.2 |
| 67.4 to 70.0 | 1.0 | 13.9 | 22.2 | 31.1 | 26.7 | 16.1 |
| 70.0 to 72.6 | 0.7 | 14.2 | 22.7 | 27.8 | 22.7 | 15.6 |
| 72.6 to 75.2 | 0.8 | 12.4 | 19.6 | 24.0 | 19.7 | 13.5 |
| 75.2 to 77.8 | 0.5 | 9.4 | 14.2 | 19.1 | 16.4 | 10.6 |
| 77.8 to 80.4 | 0.8 | 13.9 | 21.2 | 27.7 | 23.6 | 15.9 |
| 80.4 to 83.0 | 0.5 | 8.2 | 14.2 | 16.5 | 13.4 | 9.0 |
| 83.0 to 85.6 | 0.9 | 10.0 | 17.4 | 21.7 | 18.3 | 11.6 |
| 85.6 to 88.1 | 0.9 | 10.5 | 17.9 | 20.0 | 17.4 | 11.2 |
| 88.1 to 90.7 | 1.3 | 14.6 | 23.4 | 28.6 | 24.1 | 15.7 |
| 90.7 to 93.3 | 1.6 | 14.1 | 22.7 | 27.0 | 25.4 | 15.2 |
| 93.3 to 95.9 | 2.4 | 18.5 | 31.7 | 41.4 | 34.0 | 23.0 |
| 95.9 to 98.5 | 2.9 | 15.2 | 31.4 | 37.9 | 31.1 | 21.2 |
| 98.5 to 101.1 | 2.8 | 15.7 | 29.2 | 35.2 | 29.6 | 19.3 |
| 101.1 to 103.7 | 2.6 | 13.4 | 27.2 | 29.0 | 25.2 | 16.3 |
| 103.7 to 106.3 | 2.1 | 9.9 | 18.6 | 23.2 | 20.5 | 13.3 |
| 106.3 to 108.9 | 2.0 | 9.7 | 19.7 | 22.2 | 19.7 | 12.3 |
| 108.9 to 111.5 | 5.4 | 18.8 | 38.9 | 39.2 | 39.4 | 23.8 |
| 111.5 to 114.1 | 3.9 | 14.8 | 28.7 | 33.1 | 27.9 | 17.4 |
| 114.1 to 116.7 | 4.3 | 12.6 | 28.6 | 30.2 | 24.4 | 15.8 |
| 116.7 to 119.3 | 2.7 | 11.8 | 25.1 | 29.1 | 25.4 | 15.9 |
| 119.3 to 121.9 | 1.1 | 4.3 | 8.4 | 9.5 | 8.2 | 5.2 |
| 121.9 to 124.4 | 1.3 | 3.9 | 10.1 | 11.0 | 9.8 | 5.7 |
| 124.4 to 127.0 | 3.2 | 8.0 | 19.4 | 17.8 | 16.1 | 9.2 |
| 127.0 to 129.6 | 1.2 | 4.6 | 10.0 | 10.9 | 10.1 | 6.1 |
| 132.2 to 134.8 | 0.8 | 4.5 | 10.0 | 11.4 | 10.2 | 6.4 |
| 134.8 to 137.4 | 0.0 | 0.1 | 0.1 | 0.2 | 0.2 | 0.1 |
| 137.4 to 140.0 | 2.6 | 8.0 | 18.2 | 19.9 | 18.7 | 10.7 |
| 142.6 to 145.2 | 1.0 | 4.4 | 10.1 | 10.6 | 11.7 | 7.2 |
| 145.2 to 147.8 | 1.7 | 7.9 | 19.2 | 20.0 | 20.7 | 12.2 |
| 150.4 to 153.0 | 0.7 | 7.3 | 17.2 | 25.8 | 19.6 | 13.8 |
| 153.0 to 155.6 | 0.4 | 3.4 | 7.7 | 12.4 | 9.5 | 6.5 |
| 155.6 to 158.1 | 1.5 | 8.3 | 15.8 | 25.4 | 20.0 | 13.7 |
| 158.1 to 160.7 | 0.7 | 3.8 | 7.8 | 9.8 | 10.7 | 6.3 |
| 160.7 to 163.3 | 1.3 | 6.9 | 16.0 | 20.4 | 20.4 | 12.5 |
| 163.3 to 165.9 | 1.0 | 4.0 | 8.2 | 10.5 | 13.3 | 7.1 |
| 168.5 to 171.1 | 0.8 | 2.9 | 9.5 | 10.5 | 10.6 | 6.7 |
| 171.1 to 173.7 | 1.8 | 9.8 | 22.2 | 28.0 | 31.1 | 18.1 |
| 173.7 to 176.3 | 1.9 | 7.6 | 19.5 | 20.5 | 26.0 | 14.6 |
| 176.3 to 178.9 | 0.6 | 3.7 | 8.4 | 9.5 | 12.7 | 6.8 |
| 178.9 to 181.5 | 0.3 | 3.8 | 7.3 | 10.1 | 10.6 | 6.4 |
| 191.8 to 194.4 | 1.5 | 6.1 | 14.7 | 16.8 | 19.1 | 11.1 |
| 199.6 to 202.2 | 0.6 | 2.9 | 7.5 | 7.0 | 9.4 | 5.0 |
| 212.6 to 215.2 | 0.6 | 4.3 | 5.0 | 9.3 | 6.5 | 4.6 |
| 223.0 to 225.6 | 0.9 | 5.1 | 12.1 | 16.7 | 16.5 | 9.0 |
| 233.3 to 235.9 | 0.5 | 2.3 | 5.5 | 6.7 | 7.3 | 3.7 |
| 235.9 to 238.5 | 0.5 | 3.2 | 5.9 | 8.2 | 7.7 | 4.3 |
| 238.5 to 241.1 | 0.2 | 1.3 | 3.3 | 3.8 | 4.1 | 2.1 |
| 241.1 to 243.7 | 0.5 | 3.9 | 8.5 | 10.9 | 11.7 | 6.1 |
| 243.7 to 246.3 | 1.1 | 7.2 | 13.9 | 20.3 | 20.1 | 10.4 |
| 246.3 to 248.9 | 0.6 | 4.0 | 8.0 | 11.2 | 11.9 | 6.2 |
| 248.9 to 251.5 | 1.2 | 6.8 | 13.5 | 19.7 | 18.8 | 10.4 |
| 251.5 to 254.1 | 1.7 | 11.7 | 23.6 | 34.0 | 33.5 | 18.0 |
| 254.1 to 256.7 | 0.7 | 3.5 | 7.0 | 10.5 | 9.0 | 4.9 |
| 256.7 to 259.3 | 1.4 | 6.6 | 15.9 | 19.0 | 20.6 | 10.6 |
| 259.3 to 261.8 | 1.4 | 4.1 | 11.4 | 12.1 | 13.5 | 6.9 |

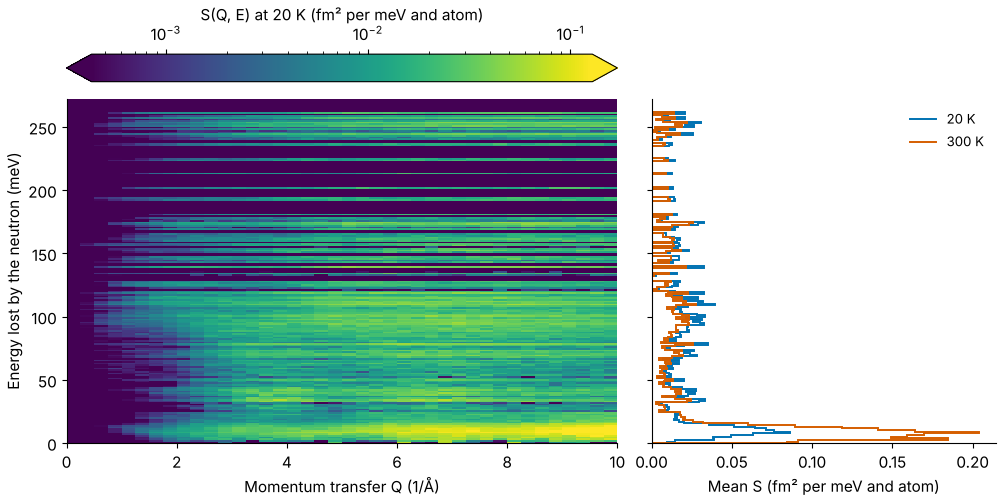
The coherent one-phonon scattering by a powder of S27 at 20 K (left, on a logarithmic scale), and its mean over Q from 2 to 10 1/Å at two temperatures (right). The speckle comes from sampling 100 vectors in each shell of Q.

These are the peaks of the mean spectrum at 20 K. A peak is a bin, 1.30 meV wide, that stands over three combined standard errors above the dip between it and any higher one. The search starts after the first bin that lies wholly above 0.1 THz, and at most the ten highest are listed.

| Energy (meV) | THz | S (fm² per meV and atom) | Standard error of S over ten batches of directions |
| --- | --- | --- | --- |
| 8.4 | 2.04 | 0.0861 | ±0.0016 |
| 34.4 | 8.31 | 0.0336 | ±0.0009 |
| 78.4 | 18.96 | 0.0350 | ±0.0009 |
| 94.0 | 22.72 | 0.0324 | ±0.0009 |
| 97.9 | 23.66 | 0.0317 | ±0.0004 |
| 100.5 | 24.29 | 0.0335 | ±0.0008 |
| 109.5 | 26.49 | 0.0394 | ±0.0007 |
| 118.6 | 28.68 | 0.0324 | ±0.0009 |
| 139.3 | 33.69 | 0.0324 | ±0.0005 |
| 174.3 | 42.16 | 0.0324 | ±0.0011 |

### Limits

As a test, six supercells were drawn from the harmonic phonons' own distribution of displacements, with zero-point motion. This is the rms force that the harmonic constants miss in them, as a share of the whole, at the first of 100, 300 and 600 K where it passes 40%. A large share need not shift an element's mean frequency much.

| T (K) | All atoms of S27 | H | Ho | Re |
| --- | --- | --- | --- | --- |
| 100 | 38% | 37% | 48% | 39% |
| 300 | 42% | 42% | 59% | 40% |

The bars cover the sampling alone. Incoherent scattering, absorption, scattering by several phonons and the modes' widths are left out, as is which Q and E an instrument can reach. In S27 42% of the rms force at 300 K isn't harmonic, so its values at that temperature and above are rough. For Ho in S27 48% of the rms force isn't harmonic at 100 K, so that element's motion is rough from there. No separate long-range electric term is added to the phonons, so the splitting of longitudinal from transverse optical modes is missing at Γ and rough near it. Ordinary hydrogen scatters mostly incoherently, so a measured spectrum would follow its own motion instead.

## Powder patterns and thermal motion of polymorph S27

DFT here is VASP in r²SCAN+rVV10.

The phonons here are calculated in the learned interatomic potential that was used for the structure search.

A powder pattern is how a laboratory would recognise the phase. The lines' places follow from the cell by Bragg's law, λ = 2d sin θ, and their strengths from the structure factor F = Σ f·exp(−2π² g·U·g)·exp(2πi g·r), summed over the atoms. Here g is the reciprocal vector of length 1/d, r an atom's place, U its tensor of mean square displacements, and f its scattering strength. For X-rays f starts at the atomic number and falls with sin θ/λ, and for neutrons it's a fixed length, which doesn't grow with the atomic number. Both come from standard tables for neutral, natural atoms. The wavelength is set to λ = 1.5406 Å (copper Kα₁) throughout.

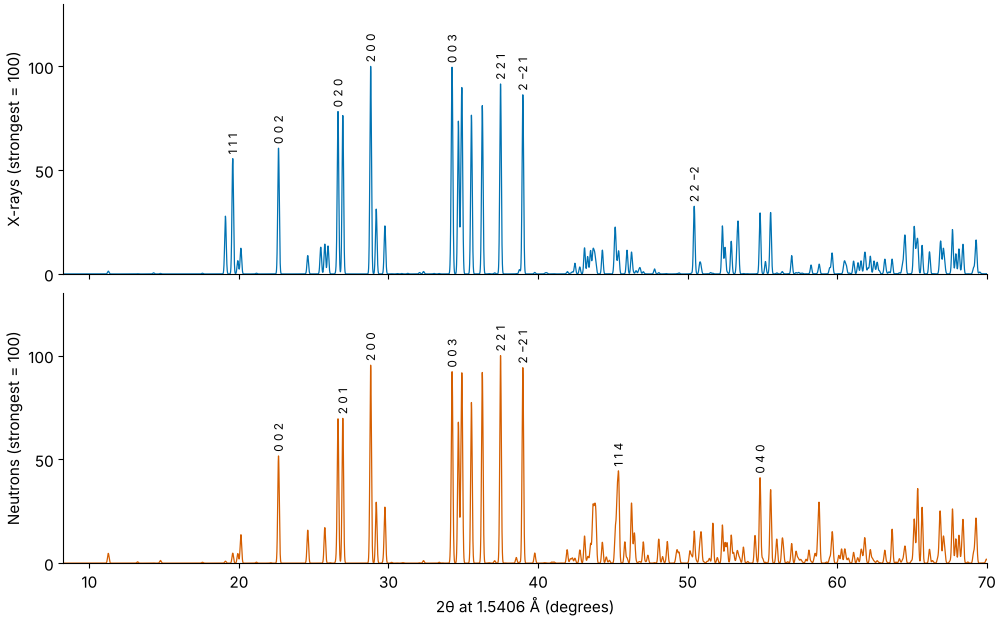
The calculated powder pattern of S27, for X-rays (top) and neutrons (bottom). Lines are given a full width of 0.12°, and some strong peaks are labelled, in the conventional cell of S27, by the reflection that adds the most at their top.

### Polymorph S27

DFT's static cell, in P-1, has a = 6.547, b = 6.627 and c = 8.317 Å, with α = 90.0°, β = 69.4° and γ = 88.1°. The thermal strain comes from the learned potential's phonons in twelve strained cells. To first order it is the elastic compliance times Σ E·γ/V, where E is a mode's energy with its zero-point part, γ its Grüneisen tensor and V the volume. At 300 K that gives 1.17%, 1.04% and 0.84% along a, b and c. The cell then has a = 6.624, b = 6.697 and c = 8.387 Å, with α = 90.2°, β = 69.3° and γ = 87.8°, which is 3.0% larger in volume. The fractional coordinates are left as DFT's.

#### Thermal motion

An atom of mass m has U = Σ E·e·e*/(m·ω²), averaged over the mesh's wave vectors and summed over the branches, where E is a mode's energy with its zero-point part and e the atom's part of its eigenvector. These come from the learned potential's harmonic phonons, on a mesh of 8×8×6. A finite mesh misses a little of the longest waves' motion. At 300 K the distinct sites have the following, in Å², with B = 8π²U for the mean.

| Element and Wyckoff letter | x | y | z | Least U | Middle | Greatest | Mean U | B |
| --- | --- | --- | --- | --- | --- | --- | --- | --- |
| H i | 0.5552 | 0.1145 | 0.5727 | 0.0123 | 0.0243 | 0.0587 | 0.0318 | 2.51 |
| H i | 0.9120 | 0.7147 | 0.1403 | 0.0166 | 0.0188 | 0.0295 | 0.0216 | 1.71 |
| H i | 0.8383 | 0.9719 | 0.0305 | 0.0182 | 0.0295 | 0.0426 | 0.0301 | 2.38 |
| H i | 0.9401 | 0.2755 | 0.1239 | 0.0182 | 0.0190 | 0.0253 | 0.0208 | 1.64 |
| H i | 0.3631 | 0.3597 | 0.5982 | 0.0124 | 0.0304 | 0.0443 | 0.0290 | 2.29 |
| H i | 0.4461 | 0.3611 | 0.0459 | 0.0180 | 0.0366 | 0.0446 | 0.0331 | 2.61 |
| H i | 0.4469 | 0.8510 | 0.7570 | 0.0157 | 0.0285 | 0.0387 | 0.0277 | 2.18 |
| H i | 0.9498 | 0.6454 | 0.3916 | 0.0137 | 0.0377 | 0.0556 | 0.0356 | 2.81 |
| H i | 0.3529 | 0.6623 | 0.6227 | 0.0140 | 0.0410 | 0.0558 | 0.0369 | 2.91 |
| H i | 0.1705 | 0.1654 | 0.2255 | 0.0141 | 0.0186 | 0.0402 | 0.0243 | 1.92 |
| H i | 0.8602 | 0.5162 | 0.8563 | 0.0174 | 0.0186 | 0.0289 | 0.0216 | 1.71 |
| H i | 0.1215 | 0.8987 | 0.4279 | 0.0133 | 0.0274 | 0.0974 | 0.0460 | 3.63 |
| H i | 0.7502 | 0.8333 | 0.5694 | 0.0127 | 0.0229 | 0.0576 | 0.0311 | 2.45 |
| H i | 0.0634 | 0.6561 | 0.5914 | 0.0118 | 0.0288 | 0.0673 | 0.0360 | 2.84 |
| H i | 0.2190 | 0.8209 | 0.1933 | 0.0151 | 0.0335 | 0.0439 | 0.0308 | 2.43 |
| H i | 0.2919 | 0.4896 | 0.8789 | 0.0179 | 0.0192 | 0.0268 | 0.0213 | 1.68 |
| H i | 0.6004 | 0.9327 | 0.9470 | 0.0136 | 0.0197 | 0.0909 | 0.0414 | 3.27 |
| H i | 0.5386 | 0.7804 | 0.1847 | 0.0123 | 0.0212 | 0.1082 | 0.0472 | 3.73 |
| Ho i | 0.1636 | 0.9973 | 0.6896 | 0.0074 | 0.0090 | 0.0099 | 0.0088 | 0.69 |
| Ho i | 0.6676 | 0.4898 | 0.6705 | 0.0081 | 0.0102 | 0.0112 | 0.0098 | 0.78 |
| Re i | 0.3461 | 0.9823 | 0.2803 | 0.0043 | 0.0050 | 0.0068 | 0.0054 | 0.42 |
| Re i | 0.7623 | 0.7428 | 0.9921 | 0.0036 | 0.0043 | 0.0117 | 0.0066 | 0.52 |
| Re i | 0.8485 | 0.4931 | 0.2817 | 0.0038 | 0.0044 | 0.0072 | 0.0051 | 0.40 |

| T (K) | Mean U of H | Mean U of Ho | Mean U of Re |
| --- | --- | --- | --- |
| 0 | 0.0204 | 0.0014 | 0.0009 |
| 100 | 0.0224 | 0.0033 | 0.0021 |
| 200 | 0.0264 | 0.0063 | 0.0038 |
| 300 | 0.0315 | 0.0093 | 0.0057 |
| 400 | 0.0371 | 0.0124 | 0.0075 |
| 600 | 0.0496 | 0.0185 | 0.0112 |
| 900 | 0.0698 | 0.0277 | 0.0168 |

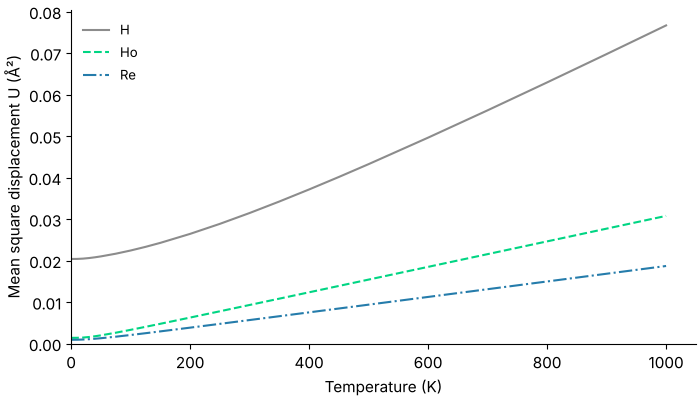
The harmonic mean square displacement along one direction in S27, averaged over directions and over each element's atoms. What remains at 0 K is zero-point motion.

#### The strongest X-ray line, worked through

For 2 2 1, d = 2.3970 Å, so 2θ = 37.49° and sin θ/λ = 0.2086 per Å. Each element's sum is over its atoms in the calculated cell of 46, and holds their phases and thermal factors.

| Element | f (electrons) | Sum, real part | Imaginary part |
| --- | --- | --- | --- |
| H | 0.54 | −6.408 | 0.000 |
| Ho | 55.21 | 3.850 | 0.000 |
| Re | 62.70 | 5.629 | 0.000 |

Adding f times each sum gives |F| = 562.0 electrons. The line's strength is |F|² times the number of equivalent reflections, 2, times the Lorentz and polarisation factor (1 + cos²2θ)/(sin²θ·cos θ) = 16.7. Neutrons have the same form without the factor 1 + cos²2θ.

#### Lines

From 2θ = 3.1° to 70°, 195 distinct reflections reach 1% of the strongest for X-rays or for neutrons. These are the 150 strongest. Reflections that overlap are listed apart.

| h k l | d (Å) | 2θ (°) | Equivalents | X-ray F (electrons) | X-ray strength (strongest = 100) | Neutron F (fm) | Neutron strength (strongest = 100) |
| --- | --- | --- | --- | --- | --- | --- | --- |
| 0 0 1 | 7.8462 | 11.27 | 2 | 19.4 | 1.5 | 7.2 | 4.7 |
| 1 1 0 | 4.6432 | 19.10 | 2 | 151.5 | 30.4 | 5.4 | 0.9 |
| 1 1 1 | 4.5285 | 19.59 | 2 | 219.8 | 60.8 | 12.6 | 4.8 |
| 1 −1 0 | 4.4523 | 19.93 | 2 | 75.9 | 7.0 | 12.6 | 4.6 |
| 1 −1 1 | 4.4073 | 20.13 | 2 | 106.7 | 13.5 | 21.9 | 13.7 |
| 0 0 2 | 3.9231 | 22.65 | 2 | 266.8 | 66.2 | 47.6 | 51.7 |
| 1 1 −1 | 3.6157 | 24.60 | 2 | 111.2 | 9.7 | 28.6 | 15.9 |
| −1 1 1 | 3.4943 | 25.47 | 2 | 139.1 | 14.1 | 1.3 | 0.0 |
| 1 1 2 | 3.4580 | 25.74 | 2 | 148.6 | 15.7 | 31.0 | 17.1 |
| 1 −1 2 | 3.4299 | 25.96 | 2 | 145.2 | 14.7 | 1.6 | 0.0 |
| 0 2 0 | 3.3454 | 26.62 | 2 | 358.8 | 85.3 | 64.5 | 69.3 |
| 2 0 1 | 3.3062 | 26.95 | 2 | 359.3 | 83.4 | 65.4 | 69.8 |
| 0 2 −1 | 3.0972 | 28.80 | 2 | 297.5 | 49.6 | 56.8 | 46.3 |
| 2 0 0 | 3.0962 | 28.81 | 2 | 327.6 | 60.1 | 58.7 | 49.5 |
| 0 2 1 | 3.0580 | 29.18 | 2 | 250.1 | 34.1 | 45.7 | 29.3 |
| 2 0 2 | 2.9996 | 29.76 | 2 | 219.6 | 25.2 | 44.5 | 26.8 |
| −1 1 2 | 2.6185 | 34.22 | 2 | 279.6 | 30.2 | 42.6 | 18.9 |
| 0 0 3 | 2.6154 | 34.26 | 2 | 471.5 | 85.8 | 86.8 | 78.2 |
| 2 0 −1 | 2.5852 | 34.67 | 2 | 462.2 | 80.3 | 81.7 | 67.8 |
| 1 1 3 | 2.5736 | 34.83 | 2 | 51.4 | 1.0 | 16.2 | 2.6 |
| 1 −1 3 | 2.5733 | 34.84 | 2 | 249.9 | 23.2 | 44.2 | 19.7 |
| 0 2 −2 | 2.5680 | 34.91 | 2 | 488.7 | 88.4 | 91.0 | 83.0 |
| 0 2 2 | 2.5236 | 35.54 | 2 | 484.5 | 83.5 | 89.3 | 77.4 |
| 2 0 3 | 2.4747 | 36.27 | 2 | 510.0 | 88.6 | 99.1 | 91.9 |
| 2 2 1 | 2.3970 | 37.49 | 2 | 562.0 | 100.0 | 106.6 | 100.0 |
| 2 1 3 | 2.3340 | 38.54 | 2 | 24.3 | 0.2 | 18.0 | 2.7 |
| 2 −2 1 | 2.3087 | 38.98 | 2 | 569.6 | 94.2 | 107.0 | 93.9 |
| 2 2 2 | 2.2642 | 39.78 | 2 | 53.2 | 0.8 | 24.8 | 4.9 |
| 1 0 −3 | 2.1522 | 41.94 | 2 | 52.7 | 0.7 | 29.6 | 6.3 |
| 0 3 1 | 2.1354 | 42.29 | 2 | 67.9 | 1.1 | 18.7 | 2.5 |
| 1 3 0 | 2.1271 | 42.46 | 2 | 153.2 | 5.6 | 18.3 | 2.4 |
| 3 1 1 | 2.1117 | 42.79 | 2 | 124.3 | 3.6 | 28.4 | 5.6 |
| 2 0 −2 | 2.0969 | 43.11 | 2 | 243.0 | 13.7 | 43.2 | 12.8 |
| 2 2 −1 | 2.0874 | 43.31 | 2 | 197.3 | 8.9 | 17.9 | 2.2 |
| 0 2 −3 | 2.0783 | 43.51 | 2 | 232.1 | 12.2 | 36.9 | 9.2 |
| 1 −3 1 | 2.0721 | 43.65 | 2 | 99.4 | 2.2 | 37.6 | 9.5 |
| 1 −3 0 | 2.0707 | 43.68 | 2 | 208.0 | 9.7 | 50.1 | 16.8 |
| 1 1 −3 | 2.0665 | 43.77 | 2 | 201.1 | 9.1 | 55.1 | 20.3 |
| 3 −1 1 | 2.0624 | 43.86 | 2 | 148.0 | 4.9 | 55.9 | 20.8 |
| 3 −1 2 | 2.0432 | 44.30 | 2 | 156.9 | 5.4 | 39.2 | 10.1 |
| 0 2 3 | 2.0430 | 44.30 | 2 | 181.3 | 7.2 | 0.5 | 0.0 |
| −1 1 3 | 2.0317 | 44.56 | 2 | 16.0 | 0.1 | 21.5 | 3.0 |
| 2 0 4 | 2.0084 | 45.11 | 2 | 170.4 | 6.1 | 7.0 | 0.3 |
| −2 2 1 | 2.0062 | 45.16 | 2 | 207.4 | 9.0 | 19.3 | 2.3 |
| 2 2 3 | 2.0059 | 45.17 | 2 | 239.2 | 12.0 | 46.0 | 13.4 |
| 1 3 −1 | 2.0009 | 45.29 | 2 | 140.6 | 4.1 | 68.3 | 29.4 |
| 1 1 4 | 1.9967 | 45.38 | 2 | 194.4 | 7.8 | 64.7 | 26.2 |
| 3 1 0 | 1.9962 | 45.40 | 2 | 136.8 | 3.9 | 46.1 | 13.3 |
| −2 1 2 | 1.9796 | 45.80 | 2 | 20.2 | 0.1 | 40.7 | 10.2 |
| 2 −2 3 | 1.9736 | 45.95 | 2 | 249.3 | 12.5 | 20.1 | 2.5 |
| 0 0 4 | 1.9615 | 46.25 | 2 | 239.8 | 11.4 | 68.5 | 28.5 |
| 1 3 2 | 1.9576 | 46.35 | 2 | 75.2 | 1.1 | 23.1 | 3.2 |
| 0 3 −2 | 1.9537 | 46.44 | 2 | 14.8 | 0.0 | 48.0 | 13.9 |
| −1 3 1 | 1.9389 | 46.82 | 2 | 123.7 | 2.9 | 10.1 | 0.6 |
| 3 1 3 | 1.9305 | 47.03 | 2 | 77.2 | 1.1 | 41.2 | 10.0 |
| 2 −1 4 | 1.9187 | 47.34 | 2 | 9.9 | 0.0 | 25.6 | 3.8 |
| 3 −1 3 | 1.9018 | 47.79 | 2 | 119.8 | 2.6 | 6.4 | 0.2 |
| 0 1 −4 | 1.8914 | 48.07 | 2 | 62.3 | 0.7 | 45.1 | 11.6 |
| 2 3 1 | 1.8819 | 48.32 | 2 | 9.2 | 0.0 | 23.7 | 3.2 |
| 3 2 1 | 1.8704 | 48.64 | 2 | 14.9 | 0.0 | 42.8 | 10.2 |
| 2 3 0 | 1.8469 | 49.30 | 2 | 25.2 | 0.1 | 31.8 | 5.5 |
| 3 0 −1 | 1.8425 | 49.43 | 2 | 56.2 | 0.5 | 30.5 | 5.0 |
| 2 −3 1 | 1.8176 | 50.15 | 2 | 23.5 | 0.1 | 32.9 | 5.7 |
| 2 3 2 | 1.8136 | 50.27 | 2 | 49.6 | 0.4 | 25.3 | 3.4 |
| 2 2 −2 | 1.8078 | 50.44 | 2 | 467.9 | 35.6 | 54.2 | 15.4 |
| 3 1 −1 | 1.7957 | 50.81 | 2 | 173.9 | 4.8 | 36.8 | 7.0 |
| 1 3 −2 | 1.7931 | 50.88 | 2 | 150.0 | 3.6 | 26.5 | 3.6 |
| 3 −2 2 | 1.7923 | 50.91 | 2 | 33.0 | 0.2 | 44.3 | 10.1 |
| 3 0 4 | 1.7673 | 51.68 | 2 | 39.0 | 0.2 | 48.1 | 11.6 |
| 2 −3 2 | 1.7669 | 51.69 | 2 | 30.3 | 0.1 | 39.4 | 7.8 |
| −3 1 1 | 1.7577 | 51.98 | 2 | 12.4 | 0.0 | 23.2 | 2.7 |
| −2 2 2 | 1.7471 | 52.32 | 2 | 411.1 | 25.3 | 61.0 | 18.4 |
| 1 3 3 | 1.7417 | 52.50 | 2 | 302.4 | 13.6 | 40.5 | 8.0 |
| 3 2 3 | 1.7375 | 52.64 | 2 | 17.4 | 0.0 | 42.5 | 8.8 |
| 2 2 4 | 1.7290 | 52.91 | 2 | 343.3 | 17.2 | 52.8 | 13.5 |
| 3 −2 0 | 1.7245 | 53.06 | 2 | 27.2 | 0.1 | 22.8 | 2.5 |
| 2 3 −1 | 1.7240 | 53.08 | 2 | 19.9 | 0.1 | 23.3 | 2.6 |
| 3 1 4 | 1.7173 | 53.30 | 2 | 278.5 | 11.1 | 31.9 | 4.9 |
| 2 −2 4 | 1.7150 | 53.38 | 2 | 406.8 | 23.7 | 25.0 | 3.0 |
| 1 0 −4 | 1.7047 | 53.73 | 2 | 40.2 | 0.2 | 39.0 | 7.2 |
| 0 3 3 | 1.6824 | 54.50 | 2 | 5.6 | 0.0 | 50.3 | 11.7 |
| 2 1 −3 | 1.6808 | 54.56 | 2 | 3.9 | 0.0 | 25.0 | 2.9 |
| 0 4 0 | 1.6727 | 54.84 | 2 | 487.8 | 32.0 | 94.8 | 41.1 |
| 1 1 −4 | 1.6627 | 55.20 | 2 | 221.9 | 6.5 | 9.9 | 0.4 |
| 4 0 2 | 1.6531 | 55.55 | 2 | 489.5 | 31.3 | 83.7 | 31.4 |
| −2 1 3 | 1.6526 | 55.56 | 2 | 80.3 | 0.8 | 30.0 | 4.0 |
| 0 4 −1 | 1.6419 | 55.96 | 2 | 44.4 | 0.3 | 44.7 | 8.8 |
| 4 0 1 | 1.6322 | 56.32 | 2 | 98.0 | 1.2 | 43.4 | 8.3 |
| 0 4 1 | 1.6301 | 56.40 | 2 | 30.0 | 0.1 | 36.2 | 5.7 |
| 1 1 5 | 1.6155 | 56.95 | 2 | 279.8 | 9.7 | 46.7 | 9.4 |
| 2 1 5 | 1.6082 | 57.24 | 2 | 73.5 | 0.7 | 31.7 | 4.3 |
| −3 2 1 | 1.5862 | 58.11 | 2 | 30.4 | 0.1 | 38.8 | 6.3 |
| 3 3 2 | 1.5826 | 58.25 | 2 | 199.9 | 4.7 | 14.0 | 0.8 |
| 3 2 4 | 1.5758 | 58.53 | 2 | 28.3 | 0.1 | 30.6 | 3.9 |
| 1 3 −3 | 1.5718 | 58.69 | 2 | 34.3 | 0.1 | 32.7 | 4.4 |
| 4 −1 1 | 1.5711 | 58.72 | 2 | 33.1 | 0.1 | 29.6 | 3.6 |
| 4 1 3 | 1.5709 | 58.73 | 2 | 50.9 | 0.3 | 38.2 | 6.0 |
| 0 0 5 | 1.5692 | 58.80 | 2 | 208.4 | 5.0 | 76.9 | 24.2 |
| 2 2 −3 | 1.5525 | 59.50 | 2 | 167.8 | 3.1 | 25.1 | 2.5 |
| 1 4 2 | 1.5492 | 59.63 | 2 | 43.3 | 0.2 | 32.1 | 4.1 |
| −3 1 2 | 1.5492 | 59.63 | 2 | 201.9 | 4.5 | 6.3 | 0.2 |
| 0 4 −2 | 1.5486 | 59.66 | 2 | 188.4 | 3.9 | 32.6 | 4.3 |
| 4 0 0 | 1.5481 | 59.68 | 2 | 155.1 | 2.7 | 10.6 | 0.5 |
| 3 3 0 | 1.5477 | 59.70 | 2 | 65.0 | 0.5 | 41.0 | 6.8 |
| 3 0 5 | 1.5380 | 60.11 | 2 | 31.6 | 0.1 | 30.0 | 3.6 |
| 0 1 −5 | 1.5338 | 60.29 | 2 | 4.5 | 0.0 | 29.5 | 3.4 |
| −1 4 1 | 1.5338 | 60.29 | 2 | 12.3 | 0.0 | 27.2 | 2.9 |
| 1 −3 4 | 1.5305 | 60.44 | 2 | 173.3 | 3.2 | 6.1 | 0.1 |
| 3 −3 2 | 1.5290 | 60.50 | 2 | 91.6 | 0.9 | 38.3 | 5.8 |
| 0 4 2 | 1.5290 | 60.50 | 2 | 194.2 | 4.1 | 14.6 | 0.8 |
| −1 3 3 | 1.5266 | 60.61 | 2 | 196.1 | 4.1 | 21.3 | 1.8 |
| 2 4 1 | 1.5156 | 61.09 | 2 | 253.7 | 6.8 | 36.6 | 5.2 |
| 3 3 3 | 1.5095 | 61.37 | 2 | 149.5 | 2.3 | 26.1 | 2.6 |
| −2 2 3 | 1.5089 | 61.40 | 2 | 191.3 | 3.8 | 1.8 | 0.0 |
| 4 2 2 | 1.5046 | 61.59 | 2 | 255.8 | 6.8 | 35.7 | 4.9 |
| 4 0 4 | 1.4998 | 61.81 | 2 | 231.0 | 5.5 | 34.8 | 4.6 |
| −2 3 2 | 1.4996 | 61.82 | 2 | 61.5 | 0.4 | 27.9 | 3.0 |
| 2 4 0 | 1.4983 | 61.88 | 2 | 280.7 | 8.1 | 39.8 | 6.0 |
| 3 −1 5 | 1.4944 | 62.06 | 2 | 167.7 | 2.9 | 1.7 | 0.0 |
| 4 2 1 | 1.4911 | 62.21 | 2 | 303.0 | 9.3 | 41.3 | 6.4 |
| 2 2 5 | 1.4858 | 62.46 | 2 | 252.4 | 6.4 | 5.5 | 0.1 |
| 2 −2 5 | 1.4812 | 62.67 | 2 | 247.4 | 6.1 | 17.9 | 1.2 |
| 2 −4 1 | 1.4705 | 63.18 | 2 | 268.4 | 7.0 | 40.5 | 6.0 |
| 4 −2 2 | 1.4605 | 63.67 | 2 | 269.5 | 7.0 | 55.0 | 11.0 |
| 0 3 4 | 1.4602 | 63.68 | 2 | 93.4 | 0.8 | 38.7 | 5.5 |
| 2 −4 0 | 1.4464 | 64.36 | 2 | 209.0 | 4.1 | 19.4 | 1.4 |
| 2 −4 2 | 1.4443 | 64.46 | 2 | 204.6 | 3.9 | 19.6 | 1.4 |
| 4 −2 1 | 1.4440 | 64.48 | 2 | 269.6 | 6.8 | 26.9 | 2.6 |
| 2 0 −4 | 1.4426 | 64.55 | 2 | 406.8 | 15.5 | 42.5 | 6.4 |
| 2 4 −1 | 1.4314 | 65.12 | 2 | 344.3 | 10.9 | 50.4 | 9.0 |
| 0 2 −5 | 1.4304 | 65.16 | 2 | 425.0 | 16.5 | 63.8 | 14.3 |
| 4 2 0 | 1.4281 | 65.29 | 2 | 324.1 | 9.6 | 36.0 | 4.6 |
| 4 0 −1 | 1.4262 | 65.38 | 2 | 412.3 | 15.4 | 98.5 | 34.0 |
| 0 4 −3 | 1.4206 | 65.67 | 2 | 405.9 | 14.8 | 87.7 | 26.8 |
| 0 2 5 | 1.4112 | 66.17 | 2 | 362.7 | 11.6 | 44.1 | 6.7 |
| 3 3 4 | 1.3989 | 66.82 | 2 | 90.2 | 0.7 | 32.3 | 3.6 |
| 0 4 3 | 1.3980 | 66.87 | 2 | 302.8 | 7.9 | 72.8 | 18.0 |
| 2 4 3 | 1.3969 | 66.93 | 2 | 379.0 | 12.4 | 43.6 | 6.5 |
| 2 0 6 | 1.3940 | 67.09 | 2 | 381.0 | 12.5 | 58.9 | 11.7 |
| −3 3 1 | 1.3923 | 67.18 | 2 | 233.8 | 4.7 | 41.5 | 5.8 |
| 4 −2 0 | 1.3830 | 67.70 | 2 | 336.0 | 9.5 | 56.1 | 10.5 |
| 4 2 4 | 1.3827 | 67.71 | 2 | 398.4 | 13.4 | 66.7 | 14.9 |
| −2 4 1 | 1.3789 | 67.93 | 2 | 355.6 | 10.6 | 56.1 | 10.5 |
| 2 −4 3 | 1.3751 | 68.14 | 2 | 397.7 | 13.2 | 63.7 | 13.4 |
| 3 −3 4 | 1.3718 | 68.32 | 2 | 170.5 | 2.4 | 39.2 | 5.1 |
| −1 1 5 | 1.3703 | 68.41 | 2 | 305.3 | 7.7 | 42.7 | 6.0 |
| 4 0 5 | 1.3703 | 68.41 | 2 | 298.0 | 7.3 | 64.6 | 13.8 |
| −3 1 3 | 1.3581 | 69.11 | 2 | 195.3 | 3.1 | 37.1 | 4.5 |
| 1 −1 6 | 1.3559 | 69.24 | 2 | 285.5 | 6.6 | 56.1 | 10.2 |
| 4 −2 4 | 1.3549 | 69.30 | 2 | 416.8 | 14.0 | 68.4 | 15.1 |

### Limits

As a test, six supercells were drawn from the harmonic phonons' own distribution of displacements, with zero-point motion. This is the rms force that the harmonic constants miss in them, as a share of the whole, at the first of 100, 300 and 600 K where it passes 40%. A large share need not shift an element's mean frequency much.

| T (K) | All atoms of S27 | H | Ho | Re |
| --- | --- | --- | --- | --- |
| 100 | 38% | 37% | 48% | 39% |
| 300 | 42% | 42% | 59% | 40% |

Texture, absorption, anomalous scattering and diffuse scattering are left out. In S27 42% of the rms force at 300 K isn't harmonic, so its values at that temperature and above are rough. For Ho in S27 48% of the rms force isn't harmonic at 100 K, so that element's motion is rough from there. No separate long-range electric term is added to the phonons, so the splitting of longitudinal from transverse optical modes is missing at Γ and rough near it. Ordinary hydrogen gives neutrons a large incoherent background, and the deuteride's strengths would differ.

## Local structure and the atoms' vibrations of polymorph S27

The phonons here are calculated in the learned interatomic potential that was used for the structure search.

Total scattering and X-ray absorption fine structure see distances between atoms, blurred by vibration. Neighbours tend to move together, so the blur is less than their separate motions would give. For two atoms joined by the unit vector d, the mean square relative displacement is σ² = d·U₁·d + d·U₂·d − 2⟨(d·u₁)(d·u₂)⟩, where U is an atom's own mean square displacement and the last term is summed over all the phonons with their phases.

### Polymorph S27

The phonons are the learned potential's, from a supercell of 736 atoms and a mesh of 8×8×6 wave vectors. Distances are those of its static structure, with no thermal expansion.

#### Near contacts

Each row is a set of contacts that symmetry makes equal, in the first shell of its two elements. Two elements are listed if their shortest distance is within 1.25 times the larger of their nearest-neighbour distances. A shell ends at the widest gap in their distances that begins within 1.35 times the shortest. σ² is in Å². The last column is the share of the two atoms' separate motion at 300 K that their moving together removes.

| Pair | Length (Å) | In the primitive cell | σ² at 20 K | σ² at 100 K | σ² at 200 K | σ² at 300 K | σ² at 450 K | σ² at 600 K | Correlation |
| --- | --- | --- | --- | --- | --- | --- | --- | --- | --- |
| H–H | 1.535 | 1 | 0.0220 | 0.0223 | 0.0229 | 0.0237 | 0.0252 | 0.0272 | 19% |
| Ho–H | 2.306 | 2 | 0.0189 | 0.0192 | 0.0201 | 0.0215 | 0.0247 | 0.0287 | 37% |
| Ho–H | 2.318 | 2 | 0.0188 | 0.0192 | 0.0200 | 0.0215 | 0.0247 | 0.0288 | 34% |
| Ho–H | 2.319 | 2 | 0.0187 | 0.0192 | 0.0202 | 0.0217 | 0.0250 | 0.0291 | 32% |
| Ho–H | 2.324 | 2 | 0.0177 | 0.0182 | 0.0193 | 0.0208 | 0.0239 | 0.0278 | 31% |
| Ho–H | 2.326 | 2 | 0.0206 | 0.0216 | 0.0235 | 0.0261 | 0.0312 | 0.0374 | 27% |
| Ho–H | 2.358 | 2 | 0.0179 | 0.0188 | 0.0210 | 0.0237 | 0.0285 | 0.0341 | 34% |
| Ho–H | 2.364 | 2 | 0.0230 | 0.0234 | 0.0248 | 0.0274 | 0.0330 | 0.0397 | 35% |
| Ho–H | 2.373 | 2 | 0.0195 | 0.0205 | 0.0225 | 0.0251 | 0.0300 | 0.0358 | 23% |
| Ho–H | 2.386 | 2 | 0.0204 | 0.0214 | 0.0237 | 0.0269 | 0.0327 | 0.0395 | 21% |
| Ho–H | 2.389 | 2 | 0.0201 | 0.0209 | 0.0224 | 0.0247 | 0.0292 | 0.0347 | 27% |
| Ho–H | 2.399 | 2 | 0.0281 | 0.0303 | 0.0366 | 0.0449 | 0.0593 | 0.0747 | 36% |
| Ho–H | 2.421 | 2 | 0.0233 | 0.0247 | 0.0278 | 0.0320 | 0.0399 | 0.0488 | 16% |
| Ho–H | 2.474 | 2 | 0.0266 | 0.0280 | 0.0322 | 0.0381 | 0.0488 | 0.0606 | 24% |
| Ho–H | 2.477 | 2 | 0.0232 | 0.0244 | 0.0271 | 0.0308 | 0.0378 | 0.0460 | 19% |
| Ho–H | 2.485 | 2 | 0.0261 | 0.0288 | 0.0352 | 0.0430 | 0.0564 | 0.0708 | 14% |
| Ho–H | 2.505 | 2 | 0.0306 | 0.0333 | 0.0407 | 0.0504 | 0.0669 | 0.0847 | 22% |
| Ho–H | 2.507 | 2 | 0.0276 | 0.0305 | 0.0365 | 0.0442 | 0.0577 | 0.0725 | 13% |
| Ho–H | 2.512 | 2 | 0.0272 | 0.0323 | 0.0413 | 0.0516 | 0.0688 | 0.0873 | 3% |
| Ho–H | 2.514 | 2 | 0.0331 | 0.0369 | 0.0468 | 0.0593 | 0.0802 | 0.1024 | 12% |
| Ho–H | 2.534 | 2 | 0.0249 | 0.0265 | 0.0299 | 0.0346 | 0.0433 | 0.0532 | 13% |
| Ho–H | 2.537 | 2 | 0.0302 | 0.0330 | 0.0400 | 0.0493 | 0.0653 | 0.0826 | 16% |
| Ho–H | 2.542 | 2 | 0.0310 | 0.0346 | 0.0431 | 0.0539 | 0.0722 | 0.0917 | 13% |
| Ho–H | 2.546 | 2 | 0.0274 | 0.0308 | 0.0378 | 0.0465 | 0.0613 | 0.0773 | 4% |
| Ho–H | 2.580 | 2 | 0.0252 | 0.0299 | 0.0379 | 0.0470 | 0.0622 | 0.0785 | −5% |
| Ho–H | 2.586 | 2 | 0.0265 | 0.0307 | 0.0385 | 0.0477 | 0.0631 | 0.0796 | 2% |
| Ho–H | 2.606 | 2 | 0.0291 | 0.0330 | 0.0412 | 0.0514 | 0.0686 | 0.0870 | 2% |
| Ho–H | 2.609 | 2 | 0.0307 | 0.0328 | 0.0380 | 0.0454 | 0.0589 | 0.0738 | 10% |
| Ho–H | 2.643 | 2 | 0.0336 | 0.0409 | 0.0554 | 0.0724 | 0.0999 | 0.1286 | −2% |
| Ho–H | 2.654 | 2 | 0.0335 | 0.0406 | 0.0546 | 0.0711 | 0.0980 | 0.1261 | −4% |
| Ho–H | 2.688 | 2 | 0.0323 | 0.0350 | 0.0414 | 0.0503 | 0.0662 | 0.0835 | 8% |
| Ho–H | 2.731 | 2 | 0.0288 | 0.0315 | 0.0370 | 0.0443 | 0.0575 | 0.0720 | 12% |
| Ho–H | 2.746 | 2 | 0.0483 | 0.0585 | 0.0809 | 0.1081 | 0.1522 | 0.1980 | 7% |
| Ho–H | 2.793 | 2 | 0.0290 | 0.0327 | 0.0399 | 0.0489 | 0.0645 | 0.0813 | −2% |
| Ho–H | 2.852 | 2 | 0.0442 | 0.0522 | 0.0716 | 0.0952 | 0.1334 | 0.1732 | 4% |
| Ho–H | 2.881 | 2 | 0.0303 | 0.0355 | 0.0455 | 0.0574 | 0.0772 | 0.0984 | −9% |
| Ho–H | 2.905 | 2 | 0.0329 | 0.0381 | 0.0490 | 0.0623 | 0.0844 | 0.1079 | 3% |
| Re–H | 1.663 | 2 | 0.0081 | 0.0081 | 0.0082 | 0.0082 | 0.0083 | 0.0084 | 59% |
| Re–H | 1.664 | 2 | 0.0082 | 0.0082 | 0.0083 | 0.0083 | 0.0084 | 0.0085 | 57% |
| Re–H | 1.670 | 2 | 0.0083 | 0.0083 | 0.0083 | 0.0083 | 0.0084 | 0.0086 | 59% |
| Re–H | 1.675 | 2 | 0.0085 | 0.0085 | 0.0085 | 0.0086 | 0.0086 | 0.0088 | 71% |
| Re–H | 1.675 | 2 | 0.0083 | 0.0083 | 0.0083 | 0.0083 | 0.0084 | 0.0085 | 47% |
| Re–H | 1.677 | 2 | 0.0083 | 0.0083 | 0.0084 | 0.0084 | 0.0084 | 0.0086 | 50% |
| Re–H | 1.681 | 2 | 0.0086 | 0.0086 | 0.0086 | 0.0087 | 0.0088 | 0.0089 | 70% |
| Re–H | 1.681 | 2 | 0.0084 | 0.0084 | 0.0084 | 0.0084 | 0.0085 | 0.0087 | 53% |
| Re–H | 1.692 | 2 | 0.0086 | 0.0086 | 0.0086 | 0.0086 | 0.0087 | 0.0088 | 49% |
| Re–H | 1.693 | 2 | 0.0087 | 0.0088 | 0.0088 | 0.0088 | 0.0089 | 0.0091 | 59% |
| Re–H | 1.729 | 2 | 0.0109 | 0.0109 | 0.0110 | 0.0110 | 0.0113 | 0.0119 | 39% |
| Re–H | 1.735 | 2 | 0.0093 | 0.0094 | 0.0094 | 0.0095 | 0.0097 | 0.0100 | 58% |
| Re–H | 1.750 | 2 | 0.0101 | 0.0101 | 0.0101 | 0.0102 | 0.0105 | 0.0109 | 45% |
| Re–H | 1.786 | 2 | 0.0097 | 0.0098 | 0.0099 | 0.0101 | 0.0104 | 0.0110 | 44% |
| Re–H | 1.792 | 2 | 0.0114 | 0.0115 | 0.0118 | 0.0121 | 0.0127 | 0.0136 | 36% |
| Re–H | 1.825 | 2 | 0.0147 | 0.0148 | 0.0152 | 0.0158 | 0.0171 | 0.0190 | 29% |
| Re–H | 1.830 | 2 | 0.0131 | 0.0132 | 0.0135 | 0.0139 | 0.0149 | 0.0162 | 42% |
| Re–H | 1.831 | 2 | 0.0131 | 0.0133 | 0.0136 | 0.0140 | 0.0150 | 0.0163 | 39% |
| Re–H | 1.838 | 2 | 0.0136 | 0.0138 | 0.0143 | 0.0148 | 0.0160 | 0.0176 | 40% |
| Re–H | 1.843 | 2 | 0.0137 | 0.0139 | 0.0143 | 0.0147 | 0.0159 | 0.0174 | 41% |
| Re–H | 1.847 | 2 | 0.0128 | 0.0129 | 0.0132 | 0.0136 | 0.0145 | 0.0158 | 39% |
| Re–H | 1.855 | 2 | 0.0131 | 0.0132 | 0.0135 | 0.0140 | 0.0149 | 0.0163 | 40% |
| Re–H | 1.875 | 2 | 0.0140 | 0.0141 | 0.0144 | 0.0149 | 0.0160 | 0.0176 | 37% |
| Re–H | 1.875 | 2 | 0.0139 | 0.0141 | 0.0144 | 0.0149 | 0.0161 | 0.0177 | 36% |
| Re–H | 1.883 | 2 | 0.0159 | 0.0160 | 0.0165 | 0.0172 | 0.0189 | 0.0212 | 28% |

Where a shell is narrow, a measurement sees its thermal σ² and the static variance of its lengths added together. By kind, and split at any gap of over 0.2 Å, these are:

| Pair | Contacts in the primitive cell | Mean length (Å) | Static variance (Å²) | Thermal σ² at 20 K (Å²) | At 300 K | Range of lengths (Å) | Range of σ² at 300 K |
| --- | --- | --- | --- | --- | --- | --- | --- |
| H–H | 1 | 1.535 | 0.0000 | 0.0220 | 0.0237 | 1.535 to 1.535 | 0.0237 to 0.0237 |
| Ho–H | 72 | 2.533 | 0.0272 | 0.0272 | 0.0450 | 2.306 to 2.905 | 0.0208 to 0.1081 |
| Re–H | 50 | 1.763 | 0.0063 | 0.0109 | 0.0114 | 1.663 to 1.883 | 0.0082 to 0.0172 |

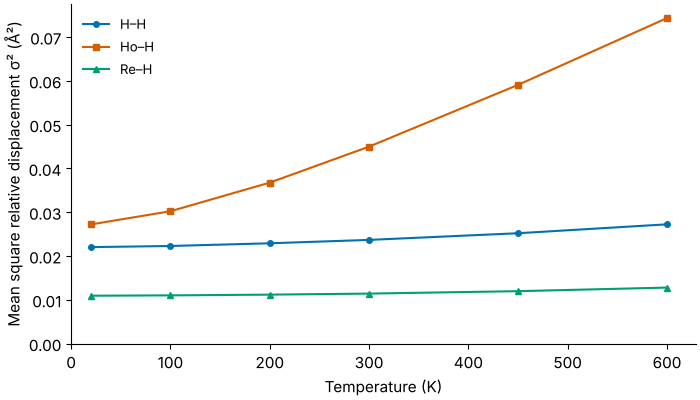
The mean σ² of each kind of near contact in S27. A stiff bond has a small value that rises slowly.

#### Pair distribution

Every pair within 13.5 Å adds a Gaussian of variance σ² at its distance. With ρᵢⱼ(r) the pairs of two elements per Å and per atom, each counted from both of its atoms, ρ the atoms per Å³ and w an element's weight, G(r) = Σ wᵢ·wⱼ·ρᵢⱼ(r)/(⟨w⟩²·r) − 4πr·ρ. Here ρ = 1/7.218. For X-rays w is taken as the atomic number, and for neutrons it is the natural element's scattering length in pymatgen's table. That length is negative for H, whose pairs with the other elements give negative peaks. At 300 K, in 1/Å²:

| r (Å) | X-rays | neutrons |
| --- | --- | --- |
| 1.20 | −2.09 | −1.92 |
| 1.30 | −2.26 | −1.72 |
| 1.40 | −2.43 | −2.05 |
| 1.50 | −2.47 | −14.74 |
| 1.60 | −2.16 | −66.60 |
| 1.70 | −1.90 | −108.33 |
| 1.80 | −2.25 | −76.01 |
| 1.90 | −2.77 | −20.31 |
| 2.00 | −3.22 | 21.50 |
| 2.10 | −3.46 | 33.06 |
| 2.20 | −3.52 | 18.03 |
| 2.30 | −3.55 | −5.25 |
| 2.40 | −3.66 | −21.16 |
| 2.50 | −3.86 | −25.88 |
| 2.60 | −4.10 | −23.79 |
| 2.70 | −4.35 | −19.13 |
| 2.80 | −4.55 | −14.57 |
| 2.90 | −4.25 | −11.08 |
| 3.00 | −0.31 | 2.36 |
| 3.10 | 14.73 | 58.05 |
| 3.20 | 17.02 | 68.61 |
| 3.30 | 16.62 | 69.89 |
| 3.40 | 8.94 | 40.80 |
| 3.50 | 1.07 | 9.72 |
| 3.60 | −3.63 | −7.67 |
| 3.70 | −5.46 | −15.69 |
| 3.80 | −5.92 | −23.49 |
| 3.90 | −6.06 | −29.52 |
| 4.00 | −6.12 | −27.01 |
| 4.10 | −5.72 | −15.60 |
| 4.20 | −4.07 | −1.06 |
| 4.30 | −0.66 | 12.23 |
| 4.40 | 2.30 | 17.42 |
| 4.50 | 3.07 | 12.44 |
| 4.60 | 6.01 | 14.67 |
| 4.70 | 8.05 | 10.55 |
| 4.80 | 2.24 | −20.11 |
| 4.90 | −4.38 | −42.08 |
| 5.00 | −6.80 | −39.18 |
| 5.10 | −7.57 | −27.66 |
| 5.20 | −7.97 | −16.89 |
| 5.30 | −7.03 | −4.98 |
| 5.40 | −1.94 | 18.15 |
| 5.50 | 7.88 | 53.56 |
| 5.60 | 16.44 | 77.47 |
| 5.70 | 16.88 | 64.19 |
| 5.80 | 8.92 | 17.15 |
| 5.90 | 0.57 | −24.64 |
| 6.00 | −2.74 | −35.83 |
| 6.10 | −4.03 | −30.69 |
| 6.20 | −4.90 | −21.51 |
| 6.30 | −5.25 | −12.76 |
| 6.40 | −3.11 | 1.60 |
| 6.50 | 0.37 | 17.19 |
| 6.60 | −0.69 | 11.38 |
| 6.70 | −5.37 | −13.17 |
| 6.80 | −8.04 | −33.65 |
| 6.90 | −8.71 | −45.15 |
| 7.00 | −6.32 | −39.96 |
| 7.10 | 0.15 | −14.46 |
| 7.20 | 6.12 | 11.94 |
| 7.30 | 8.19 | 24.80 |
| 7.40 | 8.50 | 31.25 |
| 7.50 | 8.62 | 35.64 |
| 7.60 | 3.43 | 16.44 |
| 7.70 | −2.30 | −7.98 |
| 7.80 | −4.15 | −17.33 |
| 7.90 | −2.71 | −9.62 |
| 8.00 | −1.67 | 2.68 |

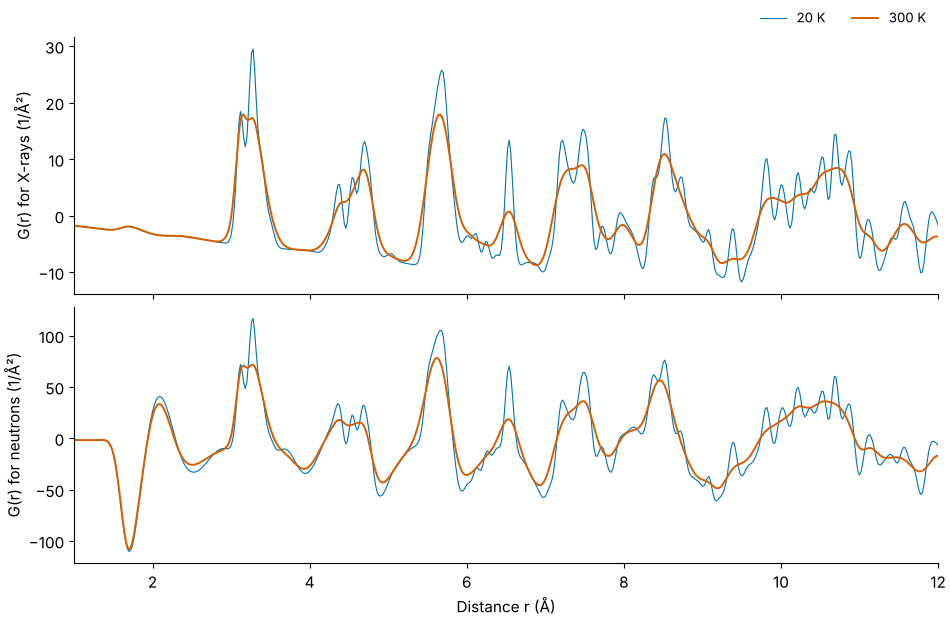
The reduced pair distribution function of S27 at 20 and 300 K, weighted for X-rays and for neutrons. The peaks' widths come from harmonic vibration alone, with no instrument's blur.

#### Kinetic energies and isotopes

An atom's kinetic energy K is half of its share of every mode's energy, and its mean force constant is its mass times its mean square angular frequency. K exceeds the classical 3kT/2 by an amount that, when hot, goes as the force constant over the mass, so among one element's sites the stiffest draws the heavy isotopes most. Modes too soft to count elsewhere are given their classical energy here. For a nominal isotope one unit heavier than the element's mean mass m, whether or not it has one, ln β = (K/kT − 3/2)/(m + 1), to first order in the mass. For the first site below at 300 K that is (113.094/25.852 − 1.5)/(1.01 + 1) = 1431.61×10⁻³. Between two phases at equilibrium the difference of their 1000 ln β is the vibrational part of the fractionation, per thousand. In the heaviest elements the nucleus's size matters more.

| Element | Atoms | Nearest neighbour (Å) | K at 20 K (meV) | K at 300 K | K at 600 K | Force constant (N/m) | 1000 ln β at 300 K | At 600 K |
| --- | --- | --- | --- | --- | --- | --- | --- | --- |
| H | 2 | 1.692 | 109.704 | 113.094 | 129.455 | 104 | 1431.61 | 499.89 |
| H | 2 | 1.831 | 107.403 | 109.165 | 123.690 | 85 | 1355.92 | 444.36 |
| H | 2 | 1.681 | 106.614 | 110.115 | 127.405 | 100 | 1374.23 | 480.14 |
| H | 2 | 1.843 | 104.603 | 106.238 | 121.113 | 79 | 1299.54 | 419.54 |
| H | 2 | 1.677 | 109.814 | 113.339 | 130.055 | 106 | 1436.33 | 505.67 |
| H | 2 | 1.675 | 105.960 | 109.782 | 127.407 | 101 | 1367.81 | 480.16 |
| H | 2 | 1.735 | 104.905 | 107.848 | 124.624 | 92 | 1330.55 | 453.36 |
| H | 2 | 1.663 | 106.506 | 111.147 | 129.215 | 107 | 1394.11 | 497.58 |
| H | 2 | 1.670 | 105.568 | 110.262 | 128.380 | 104 | 1377.05 | 489.53 |
| H | 2 | 1.785 | 105.913 | 108.458 | 123.975 | 87 | 1342.30 | 447.10 |
| H | 2 | 1.830 | 106.392 | 108.204 | 122.934 | 83 | 1337.41 | 437.07 |
| H | 2 | 1.664 | 108.188 | 113.243 | 130.667 | 109 | 1434.48 | 511.56 |
| H | 2 | 1.681 | 114.353 | 117.502 | 132.908 | 112 | 1516.53 | 533.14 |
| H | 2 | 1.675 | 109.588 | 113.468 | 130.248 | 107 | 1438.82 | 507.53 |
| H | 2 | 1.693 | 108.010 | 111.177 | 127.802 | 100 | 1394.68 | 483.96 |
| H | 2 | 1.838 | 103.996 | 105.764 | 120.858 | 79 | 1290.40 | 417.08 |
| H | 2 | 1.535 | 99.945 | 104.459 | 121.771 | 84 | 1265.26 | 425.87 |
| H | 2 | 1.750 | 108.770 | 113.382 | 129.739 | 104 | 1437.15 | 502.62 |
| Ho | 2 | 2.306 | 8.171 | 39.496 | 77.928 | 99 | 0.17 | 0.04 |
| Ho | 2 | 2.318 | 7.731 | 39.403 | 77.877 | 85 | 0.15 | 0.04 |
| Re | 2 | 1.664 | 13.395 | 41.835 | 79.472 | 664 | 0.63 | 0.20 |
| Re | 2 | 1.675 | 13.510 | 41.631 | 79.267 | 571 | 0.59 | 0.18 |
| Re | 2 | 1.663 | 13.429 | 41.616 | 79.309 | 605 | 0.59 | 0.18 |

### Limits

As a test, six supercells were drawn from the harmonic phonons' own distribution of displacements, with zero-point motion. This is the rms force that the harmonic constants miss in them, as a share of the whole, at the first of 100, 300 and 600 K where it passes 40%. A large share need not shift an element's mean frequency much.

| T (K) | All atoms of S27 | H | Ho | Re |
| --- | --- | --- | --- | --- |
| 100 | 38% | 37% | 48% | 39% |
| 300 | 42% | 42% | 59% | 40% |

The motion is harmonic, so the peaks are symmetric. These values have no error bar of their own. In S27 42% of the rms force at 300 K isn't harmonic, so its values at that temperature and above are rough. For Ho in S27 48% of the rms force isn't harmonic at 100 K, so that element's motion is rough from there. No separate long-range electric term is added to the phonons, so the splitting of longitudinal from transverse optical modes is missing at Γ and rough near it. A shell ends at the widest gap in its distances that begins within 1.35 times the shortest. For loose contacts a small change of structure can move that end far, so their counts and means can't be compared between polymorphs. The H–H contacts stop at 1.535 Å, and the next is at 1.785 Å. Hydrogen's ln β is rough, since it is first order in a mass that doubles.

## Carrier masses of Ho2Re3H18 (S27)

The bands are VASP's, in r²SCAN, with a Hubbard U where the polymorph has one.

The values are those of state S27, which stands for the polymorph.

### The bands

The cell, in Å, is the one relaxed in r²SCAN+rVV10, with 46 atoms. Tensors below are in its Cartesian frame, directions in square brackets are the nearest short multiples of its vectors, within 8°, and k-points are fractions of its reciprocal vectors.

```
    6.5470     0.0073    -0.0449
    0.2139     6.6238    -0.0370
    2.9757    -0.0517     7.7659
```

The density was found in r²SCAN without spin–orbit coupling, in VASP, with plane waves to 500 eV on a 4×4×4 mesh. rVV10, which serves the forces, is left out. The last run stopped on the change in energy, with the density's residual still at 0.025.

VASP printed these iterations, with the energy, its change and the residuals:

```
       N       E                     dE             d eps       ncg     rms          rms(c)
DAV:   1    -0.589639231481E+03   -0.58964E+03   -0.50856E+00 13304   0.111E+01    0.262E+01
DAV:   2    -0.589487815274E+03    0.15142E+00   -0.42694E-01 14720   0.311E+00    0.237E+01
DAV:   3    -0.589522271903E+03   -0.34457E-01   -0.14025E-01 15032   0.238E+00    0.141E+01
DAV:   4    -0.589498951644E+03    0.23320E-01   -0.13221E-01 14760   0.195E+00    0.426E+00
DAV:   5    -0.589472744422E+03    0.26207E-01   -0.39702E-02 14992   0.121E+00    0.237E+00
DAV:   6    -0.589473309378E+03   -0.56496E-03   -0.78297E-03 14520   0.319E-01    0.224E+00
DAV:   7    -0.589473272441E+03    0.36937E-04   -0.61912E-04 13136   0.980E-02    0.126E+00
DAV:   8    -0.589473243158E+03    0.29283E-04   -0.26088E-05  6848   0.381E-02    0.103E+00
DAV:   9    -0.589473070356E+03    0.17280E-03   -0.49368E-04 13984   0.918E-02    0.251E-01
DAV:  10    -0.589473076480E+03   -0.61239E-05   -0.83686E-05  7192   0.330E-02
   1 F= -.58947308E+03 E0= -.58947304E+03  d E =-.727255E-04
```

Transport needs the bands' slopes within a few kT of each edge, which a uniform mesh smooths over where a valley is narrow. So the levels were found on an 8×6×6 mesh, and its spacing was then halved, up to three times, wherever a band bends sharply near an edge. That gave 412 distinct k-points, 148 of them on the uniform mesh. 4 valence and 3 conduction bands come within 1.2 eV of the edges, and BoltzTraP2 fitted each by a Fourier series that reaches 90 Å in real space. The density, the levels and the fit took 1039 s on 60 CPUs (Intel Xeon).

These are the levels in eV that VASP returned at the 160 k-points that come nearest to either edge, with the nearest first. V1 is the highest valence level and C1 the lowest conduction level.

| k | V3 | V2 | V1 | C1 | C2 | C3 |
| --- | --- | --- | --- | --- | --- | --- |
| (0, 0, 0.5) | 3.7072 | 4.2947 | 5.1035 | 6.0824 | 6.4474 | 6.8356 |
| (0.5, 0.5, 0) | 4.1505 | 4.3254 | 4.4922 | 5.1882 | 6.1554 | 6.4940 |
| (0.5, 0.5, 0.083) | 4.1435 | 4.3239 | 4.4991 | 5.1961 | 6.1470 | 6.5090 |
| (0.438, 0.5, −0.083) | 4.1996 | 4.3190 | 4.4716 | 5.2022 | 6.1603 | 6.4946 |
| (0.438, 0.417, 0) | 4.1280 | 4.3254 | 4.4330 | 5.2056 | 6.1885 | 6.5222 |
| (0.438, 0.5, −0.167) | 4.1904 | 4.3181 | 4.4950 | 5.2063 | 6.1600 | 6.4913 |
| (0.438, 0.417, −0.083) | 4.1192 | 4.3243 | 4.4343 | 5.2107 | 6.1790 | 6.5173 |
| (0, 0, 0.417) | 3.7253 | 4.2887 | 5.0808 | 6.1160 | 6.4501 | 6.8362 |
| (0.438, 0.5, 0) | 4.1766 | 4.3224 | 4.4639 | 5.2126 | 6.1483 | 6.5214 |
| (0.5, 0.5, 0.167) | 4.1188 | 4.3235 | 4.5180 | 5.2137 | 6.1297 | 6.5459 |
| (0.438, 0.417, 0.083) | 4.1235 | 4.3226 | 4.4452 | 5.2151 | 6.1834 | 6.5515 |
| (0.062, −0.083, −0.417) | 3.7403 | 4.2746 | 5.0764 | 6.0627 | 6.2981 | 6.8479 |
| (0.375, 0.417, −0.083) | 4.1508 | 4.3214 | 4.3853 | 5.2157 | 6.2026 | 6.5414 |
| (0.438, 0.5, −0.25) | 4.1502 | 4.3212 | 4.5273 | 5.2167 | 6.1577 | 6.5020 |
| (0.062, −0.083, 0.5) | 3.7489 | 4.2881 | 5.0734 | 6.0498 | 6.3120 | 6.8552 |
| (0.375, 0.417, −0.167) | 4.1446 | 4.3223 | 4.3987 | 5.2202 | 6.1995 | 6.5157 |
| (0.062, 0, 0.5) | 3.7205 | 4.2950 | 5.0709 | 6.0599 | 6.4392 | 6.8461 |
| (0.5, 0.417, 0.083) | 4.2154 | 4.3130 | 4.4504 | 5.2238 | 6.1833 | 6.4979 |
| (0.062, 0, −0.417) | 3.7151 | 4.2887 | 5.0676 | 6.0755 | 6.4275 | 6.8477 |
| (0.375, 0.417, 0) | 4.1300 | 4.3165 | 4.3906 | 5.2243 | 6.1959 | 6.5844 |
| (0.438, 0.5, −0.333) | 4.0988 | 4.3218 | 4.5568 | 5.2261 | 6.1665 | 6.5118 |
| (0.438, 0.417, −0.167) | 4.0963 | 4.3231 | 4.4487 | 5.2269 | 6.1571 | 6.5310 |
| (0.5, 0.5, 0.25) | 4.0775 | 4.3263 | 4.5434 | 5.2289 | 6.1209 | 6.5844 |
| (0.5, 0.417, 0.167) | 4.2034 | 4.3113 | 4.4792 | 5.2299 | 6.1860 | 6.5039 |
| (0.5, 0.5, 0.5) | 4.0112 | 4.3200 | 4.5964 | 5.2303 | 6.1723 | 6.5117 |
| (0.375, 0.417, −0.25) | 4.1101 | 4.3201 | 4.4290 | 5.2306 | 6.1924 | 6.5081 |
| (0.5, 0.417, 0) | 4.1927 | 4.3187 | 4.4359 | 5.2309 | 6.1693 | 6.5105 |
| (0.438, 0.417, 0.167) | 4.0986 | 4.3207 | 4.4672 | 5.2312 | 6.1754 | 6.5932 |
| (0.5, 0.5, 0.417) | 4.0142 | 4.3226 | 4.5888 | 5.2323 | 6.1574 | 6.5395 |
| (0, 0.083, 0.5) | 3.7246 | 4.2939 | 5.0581 | 6.0402 | 6.3946 | 6.8341 |
| (0.438, 0.5, −0.417) | 4.0573 | 4.3192 | 4.5735 | 5.2341 | 6.1844 | 6.5012 |
| (0.5, 0.5, 0.333) | 4.0359 | 4.3265 | 4.5691 | 5.2344 | 6.1319 | 6.5895 |
| (0.438, 0.5, 0.083) | 4.1376 | 4.3223 | 4.4712 | 5.2361 | 6.1266 | 6.5727 |
| (0.375, 0.5, −0.167) | 4.2507 | 4.3190 | 4.4268 | 5.2364 | 6.1750 | 6.4890 |
| (0.375, 0.417, −0.333) | 4.0621 | 4.3166 | 4.4617 | 5.2383 | 6.1965 | 6.5211 |
| (0.375, 0.5, −0.25) | 4.2090 | 4.3193 | 4.4709 | 5.2386 | 6.1932 | 6.4576 |
| (0.5, 0.417, 0.25) | 4.1585 | 4.3157 | 4.5132 | 5.2406 | 6.1890 | 6.5103 |
| (0.438, 0.417, 0.25) | 4.0544 | 4.3213 | 4.4933 | 5.2429 | 6.1793 | 6.6097 |
| (0.438, 0.417, 0.417) | 4.0104 | 4.3202 | 4.5331 | 5.2430 | 6.2144 | 6.5326 |
| (0.438, 0.417, −0.25) | 4.0588 | 4.3261 | 4.4720 | 5.2430 | 6.1384 | 6.5537 |
| (0.438, 0.417, 0.5) | 3.9997 | 4.3221 | 4.5350 | 5.2432 | 6.1996 | 6.5472 |
| (0.375, 0.417, 0.083) | 4.0991 | 4.3129 | 4.4028 | 5.2439 | 6.1853 | 6.6429 |
| (0.312, 0.417, −0.167) | 4.1941 | 4.3149 | 4.3342 | 5.2448 | 6.2233 | 6.5473 |
| (0.125, −0.083, −0.417) | 3.7729 | 4.2660 | 5.0468 | 6.0115 | 6.2361 | 6.8513 |
| (0.438, 0.417, 0.333) | 4.0154 | 4.3209 | 4.5174 | 5.2453 | 6.1984 | 6.5718 |
| (0.438, 0.5, 0.5) | 4.0425 | 4.3183 | 4.5723 | 5.2455 | 6.1861 | 6.5066 |
| (0.375, 0.5, −0.083) | 4.2634 | 4.3094 | 4.4010 | 5.2460 | 6.1568 | 6.5348 |
| (0.375, 0.5, −0.333) | 4.1575 | 4.3151 | 4.5084 | 5.2473 | 6.2154 | 6.4432 |
| (0.438, 0.417, −0.417) | 3.9973 | 4.3263 | 4.5220 | 5.2475 | 6.1648 | 6.6069 |
| (0, 0.083, 0.417) | 3.7395 | 4.2810 | 5.0435 | 6.0684 | 6.3978 | 6.8202 |
| (0.312, 0.417, −0.25) | 4.1597 | 4.3085 | 4.3707 | 5.2491 | 6.2338 | 6.5000 |
| (0.312, 0.417, −0.083) | 4.2065 | 4.2723 | 4.3543 | 5.2493 | 6.2145 | 6.6100 |
| (0.438, 0.417, −0.333) | 4.0195 | 4.3286 | 4.4987 | 5.2498 | 6.1397 | 6.5854 |
| (0.5, 0.417, 0.333) | 4.1037 | 4.3187 | 4.5400 | 5.2498 | 6.1980 | 6.5001 |
| (0.5, 0.417, −0.083) | 4.1537 | 4.3196 | 4.4372 | 5.2525 | 6.1422 | 6.5441 |
| (0.062, −0.083, −0.333) | 3.7623 | 4.2545 | 5.0370 | 6.1319 | 6.3100 | 6.8404 |
| (0.312, 0.417, −0.333) | 4.1136 | 4.2930 | 4.4134 | 5.2554 | 6.2522 | 6.4814 |
| (0.062, 0, 0.417) | 3.7608 | 4.2892 | 5.0335 | 6.1049 | 6.4626 | 6.8267 |
| (0.5, 0.417, 0.417) | 4.0617 | 4.3207 | 4.5507 | 5.2591 | 6.1972 | 6.4975 |
| (0, 0.083, −0.417) | 3.7550 | 4.2950 | 5.0312 | 6.0726 | 6.4093 | 6.8477 |
| (0.375, 0.5, −0.417) | 4.1130 | 4.3116 | 4.5256 | 5.2606 | 6.2356 | 6.4459 |
| (0.312, 0.417, −0.417) | 4.0703 | 4.2838 | 4.4393 | 5.2609 | 6.2854 | 6.4933 |
| (0.438, 0.5, 0.417) | 4.0460 | 4.3223 | 4.5554 | 5.2611 | 6.1581 | 6.5633 |
| (0.438, 0.5, 0.167) | 4.0966 | 4.3230 | 4.4877 | 5.2615 | 6.1070 | 6.6389 |
| (0.062, −0.083, 0.417) | 3.7873 | 4.2905 | 5.0284 | 6.0979 | 6.3513 | 6.8494 |
| (0.125, −0.083, 0.5) | 3.8009 | 4.2814 | 5.0263 | 6.0125 | 6.2692 | 6.8397 |
| (0.312, 0.417, 0) | 4.1908 | 4.2520 | 4.3724 | 5.2657 | 6.2074 | 6.6786 |
| (0.375, 0.333, 0) | 4.0836 | 4.2733 | 4.3275 | 5.2669 | 6.2820 | 6.6037 |
| (0.062, 0, −0.333) | 3.7435 | 4.2737 | 5.0245 | 6.1461 | 6.4263 | 6.8441 |
| (0.125, −0.083, −0.333) | 3.7733 | 4.2443 | 5.0244 | 6.0623 | 6.2358 | 6.8511 |
| (0.438, −0.417, −0.167) | 4.2713 | 4.3263 | 4.4393 | 5.2677 | 6.1904 | 6.4607 |
| (0, 0, 0.333) | 3.7674 | 4.2747 | 5.0226 | 6.2052 | 6.4578 | 6.8352 |
| (0.375, 0.5, 0) | 4.2309 | 4.3037 | 4.4046 | 5.2696 | 6.1367 | 6.5940 |
| (0.438, −0.417, −0.25) | 4.2309 | 4.3260 | 4.4861 | 5.2720 | 6.2129 | 6.4288 |
| (0.5, 0.417, 0.5) | 4.0454 | 4.3251 | 4.5428 | 5.2725 | 6.1683 | 6.5406 |
| (0.438, 0.5, 0.333) | 4.0524 | 4.3271 | 4.5312 | 5.2745 | 6.1231 | 6.6474 |
| (0.375, 0.333, −0.167) | 4.0608 | 4.2944 | 4.3226 | 5.2754 | 6.2502 | 6.5647 |
| (0.312, 0.5, −0.25) | 4.2290 | 4.3021 | 4.4305 | 5.2761 | 6.1992 | 6.4701 |
| (0.438, 0.5, 0.25) | 4.0663 | 4.3267 | 4.5079 | 5.2761 | 6.1036 | 6.6904 |
| (0.438, −0.417, −0.083) | 4.2962 | 4.3097 | 4.4010 | 5.2764 | 6.1659 | 6.5010 |
| (0.5, 0.417, −0.167) | 4.1118 | 4.3205 | 4.4506 | 5.2794 | 6.1114 | 6.5877 |
| (0.375, 0.5, 0.5) | 4.0953 | 4.3129 | 4.5181 | 5.2802 | 6.2265 | 6.4864 |
| (0.312, 0.5, −0.333) | 4.1861 | 4.2918 | 4.4703 | 5.2806 | 6.2462 | 6.4156 |
| (0.125, −0.167, −0.417) | 3.8475 | 4.2354 | 5.0102 | 5.9437 | 6.1268 | 6.8047 |
| (0.25, 0.417, −0.25) | 4.1581 | 4.3028 | 4.3458 | 5.2821 | 6.2492 | 6.5320 |
| (0.312, 0.5, −0.167) | 4.2569 | 4.3179 | 4.3796 | 5.2824 | 6.1684 | 6.5389 |
| (0.25, 0.417, −0.167) | 4.1729 | 4.3002 | 4.3379 | 5.2831 | 6.2338 | 6.6131 |
| (0.438, −0.417, −0.333) | 4.1816 | 4.3235 | 4.5187 | 5.2843 | 6.2266 | 6.4147 |
| (0.25, 0.417, −0.333) | 4.1313 | 4.2724 | 4.3863 | 5.2855 | 6.2809 | 6.4767 |
| (0.375, 0.333, 0.5) | 3.9765 | 4.3010 | 4.4039 | 5.2890 | 6.2752 | 6.6273 |
| (0.5, 0.417, −0.417) | 4.0438 | 4.3311 | 4.5209 | 5.2890 | 6.1273 | 6.6217 |
| (0.062, −0.167, −0.417) | 3.8124 | 4.2547 | 4.9991 | 5.9635 | 6.1969 | 6.7951 |
| (0.25, 0.417, −0.083) | 4.1693 | 4.2687 | 4.3657 | 5.2931 | 6.2304 | 6.7027 |
| (0.312, 0.5, −0.417) | 4.1445 | 4.2879 | 4.4876 | 5.2939 | 6.3001 | 6.3864 |
| (0.375, 0.333, −0.333) | 4.0132 | 4.3046 | 4.3628 | 5.2943 | 6.2177 | 6.5744 |
| (0.375, 0.333, 0.167) | 4.0995 | 4.3051 | 4.3115 | 5.2956 | 6.2889 | 6.6613 |
| (0, 0.083, 0.333) | 3.7772 | 4.2612 | 4.9952 | 6.1469 | 6.4180 | 6.8207 |
| (0.125, 0, −0.417) | 3.7336 | 4.2880 | 4.9949 | 5.9994 | 6.3961 | 6.8321 |
| (0.5, 0.417, −0.25) | 4.0762 | 4.3270 | 4.4704 | 5.2981 | 6.0926 | 6.6300 |
| (0.375, 0.333, 0.333) | 4.0503 | 4.3019 | 4.3755 | 5.2982 | 6.3287 | 6.5920 |
| (0.125, −0.167, −0.333) | 3.8501 | 4.2086 | 4.9934 | 5.9845 | 6.1288 | 6.8117 |
| (0.5, 0.417, −0.333) | 4.0532 | 4.3328 | 4.4944 | 5.3005 | 6.0978 | 6.6709 |
| (0.375, 0.5, 0.083) | 4.1891 | 4.2985 | 4.4199 | 5.3009 | 6.1178 | 6.6677 |
| (0.062, −0.167, 0.5) | 3.8156 | 4.2752 | 4.9906 | 5.9582 | 6.2129 | 6.7930 |
| (0.438, −0.417, 0) | 4.2656 | 4.3067 | 4.3903 | 5.3011 | 6.1381 | 6.5511 |
| (0.312, 0.5, −0.083) | 4.2565 | 4.3247 | 4.3492 | 5.3015 | 6.1494 | 6.6138 |
| (0.5, 0.333, 0.167) | 4.2640 | 4.3035 | 4.3719 | 5.3060 | 6.2654 | 6.4686 |
| (0.125, −0.167, 0.5) | 3.8620 | 4.2593 | 4.9843 | 5.9536 | 6.1637 | 6.8078 |
| (0.125, 0, 0.5) | 3.7715 | 4.2950 | 4.9824 | 5.9992 | 6.4197 | 6.8092 |
| (0.062, 0.083, 0.5) | 3.7313 | 4.2995 | 4.9820 | 5.9931 | 6.4981 | 6.7918 |
| (0.25, 0.5, −0.333) | 4.1759 | 4.2525 | 4.4677 | 5.3125 | 6.2271 | 6.4537 |
| (0.25, 0.5, −0.25) | 4.1937 | 4.2722 | 4.4396 | 5.3140 | 6.1822 | 6.5264 |
| (0.062, 0.083, −0.417) | 3.7512 | 4.3001 | 4.9743 | 6.0053 | 6.4923 | 6.8119 |
| (0.5, 0.333, 0) | 4.2494 | 4.2973 | 4.3271 | 5.3185 | 6.2096 | 6.5531 |
| (0, 0.083, −0.333) | 3.7960 | 4.2868 | 4.9731 | 6.1549 | 6.4372 | 6.8517 |
| (0.125, 0, −0.333) | 3.7391 | 4.2716 | 4.9719 | 6.0447 | 6.3932 | 6.8491 |
| (0.125, −0.083, 0.417) | 3.8410 | 4.2857 | 4.9715 | 6.0653 | 6.3329 | 6.8281 |
| (0.188, 0.417, −0.333) | 4.0996 | 4.2817 | 4.3864 | 5.3202 | 6.2762 | 6.5027 |
| (0.188, 0.417, −0.25) | 4.1036 | 4.3058 | 4.3710 | 5.3206 | 6.2516 | 6.5826 |
| (0.062, 0, 0.333) | 3.8090 | 4.2756 | 4.9706 | 6.1962 | 6.4944 | 6.8235 |
| (0.062, −0.167, −0.333) | 3.8298 | 4.2299 | 4.9696 | 6.0173 | 6.2169 | 6.8088 |
| (0.25, 0.5, −0.417) | 4.1441 | 4.2473 | 4.4815 | 5.3222 | 6.2986 | 6.4020 |
| (0.125, −0.083, −0.25) | 3.8002 | 4.2236 | 4.9694 | 6.1502 | 6.2647 | 6.8505 |
| (0.188, 0.417, −0.417) | 4.0920 | 4.2489 | 4.4077 | 5.3236 | 6.3258 | 6.4605 |
| (0.5, 0.333, 0.333) | 4.1733 | 4.3114 | 4.4459 | 5.3240 | 6.2692 | 6.4521 |
| (0.375, −0.417, −0.25) | 4.2347 | 4.3331 | 4.4745 | 5.3249 | 6.2105 | 6.4082 |
| (0.188, 0.417, −0.167) | 4.0977 | 4.3019 | 4.3848 | 5.3263 | 6.2486 | 6.6876 |
| (0.25, 0.5, −0.167) | 4.1889 | 4.3010 | 4.4081 | 5.3267 | 6.1604 | 6.6156 |
| (0.375, 0.5, 0.167) | 4.1603 | 4.3005 | 4.4333 | 5.3271 | 6.1077 | 6.7226 |
| (0.375, 0.5, 0.333) | 4.1253 | 4.3230 | 4.4613 | 5.3273 | 6.1444 | 6.6705 |
| (0.188, −0.083, −0.417) | 3.8327 | 4.2536 | 4.9630 | 5.9304 | 6.2056 | 6.8135 |
| (0.188, −0.167, −0.417) | 3.8994 | 4.2118 | 4.9628 | 5.8876 | 6.1046 | 6.7487 |
| (0.188, −0.167, −0.333) | 3.8898 | 4.1805 | 4.9625 | 5.9099 | 6.0911 | 6.7659 |
| (0.312, 0.5, 0) | 4.2344 | 4.2938 | 4.3720 | 5.3313 | 6.1383 | 6.6915 |
| (0.375, −0.417, −0.167) | 4.2604 | 4.3326 | 4.4320 | 5.3314 | 6.1659 | 6.4833 |
| (0.188, −0.083, −0.333) | 3.8109 | 4.2286 | 4.9584 | 5.9593 | 6.1960 | 6.8282 |
| (0.062, 0, −0.25) | 3.7893 | 4.2583 | 4.9581 | 6.2509 | 6.4340 | 6.8497 |
| (0.062, 0.083, 0.417) | 3.7675 | 4.2859 | 4.9572 | 6.0311 | 6.5131 | 6.7860 |
| (0.375, −0.417, −0.333) | 4.2042 | 4.3255 | 4.5025 | 5.3346 | 6.2679 | 6.3410 |
| (0.438, −0.417, 0.083) | 4.2168 | 4.3044 | 4.3990 | 5.3363 | 6.1073 | 6.6129 |
| (0.188, 0.5, −0.333) | 4.1286 | 4.2401 | 4.4745 | 5.3381 | 6.1965 | 6.5071 |
| (0.25, 0.333, −0.167) | 4.1162 | 4.2387 | 4.3400 | 5.3405 | 6.3271 | 6.6390 |
| (0, 0, 0.25) | 3.8191 | 4.2600 | 4.9498 | 6.3238 | 6.4705 | 6.8480 |
| (0.188, 0.5, −0.417) | 4.1175 | 4.2243 | 4.4856 | 5.3419 | 6.2472 | 6.4616 |
| (0.25, 0.5, 0.5) | 4.1197 | 4.2556 | 4.4740 | 5.3423 | 6.3480 | 6.4094 |
| (0.188, 0.5, −0.25) | 4.1258 | 4.2675 | 4.4566 | 5.3451 | 6.1709 | 6.5886 |
| (0.062, −0.167, 0.417) | 3.8404 | 4.2858 | 4.9465 | 6.0049 | 6.2628 | 6.8077 |
| (0.25, 0.333, −0.333) | 4.1002 | 4.2490 | 4.3400 | 5.3474 | 6.3414 | 6.5274 |
| (0.125, −0.167, −0.25) | 3.8710 | 4.1852 | 4.9431 | 6.0610 | 6.1695 | 6.8288 |
| (0.25, 0.5, −0.083) | 4.1670 | 4.3261 | 4.3852 | 5.3501 | 6.1566 | 6.7091 |
| (0.125, 0, 0.417) | 3.8176 | 4.2897 | 4.9400 | 6.0470 | 6.4644 | 6.7976 |
| (0.25, 0.333, 0.5) | 4.0744 | 4.1886 | 4.3833 | 5.3538 | 6.4207 | 6.5577 |
| (0.125, 0.5, −0.417) | 4.0987 | 4.2188 | 4.4850 | 5.3545 | 6.2106 | 6.4816 |
| (0, 0.167, 0.5) | 3.7877 | 4.2888 | 4.9370 | 5.9239 | 6.3090 | 6.7575 |
| (0.5, 0.333, 0.5) | 4.1198 | 4.3348 | 4.4300 | 5.3551 | 6.1659 | 6.6056 |
| (0.375, −0.417, −0.083) | 4.2740 | 4.3209 | 4.3903 | 5.3557 | 6.1349 | 6.5560 |
| (0.062, 0.083, −0.333) | 3.7803 | 4.2903 | 4.9353 | 6.0619 | 6.4949 | 6.8365 |
| (0.188, 0.5, 0.5) | 4.0954 | 4.2285 | 4.4839 | 5.3569 | 6.3093 | 6.4655 |
| (0.125, 0.5, −0.333) | 4.0919 | 4.2397 | 4.4777 | 5.3570 | 6.1831 | 6.5388 |
| (0.125, 0.417, −0.417) | 4.0741 | 4.2591 | 4.4250 | 5.3575 | 6.2876 | 6.4751 |

BoltzTraP2 returned 5.1033 eV for the valence band's top and 5.1883 eV for the conduction band's bottom. Their difference is a gap of 0.085 eV, against 0.163 eV in the run that relaxed the cell, which had rVV10 and other settings. The gap is left as it is, with no hybrid's correction.

A series can swing between its points, so 40 further k-points beside the edges were calculated and kept out of the fit:

| k | V1 calculated | V1 fitted | C1 calculated | C1 fitted |
| --- | --- | --- | --- | --- |
| (−0.005, 0.005, 0.322) | 5.0157 | 5.0158 | 6.2181 | 6.2180 |
| (0.014, −0.026, 0.325) | 5.0026 | 5.0026 | 6.2202 | 6.2197 |
| (−0.035, −0.016, 0.365) | 5.0449 | 5.0449 | 6.1370 | 6.1371 |
| (0.028, −0.068, 0.392) | 5.0319 | 5.0318 | 6.1253 | 6.1254 |
| (−0.005, 0.005, 0.488) | 5.1032 | 5.1032 | 6.0827 | 6.0827 |
| (0.014, −0.026, 0.491) | 5.0998 | 5.0997 | 6.0802 | 6.0801 |
| (−0.035, −0.016, −0.468) | 5.0789 | 5.0788 | 6.0782 | 6.0782 |
| (0.028, −0.068, −0.441) | 5.0827 | 5.0827 | 6.0709 | 6.0709 |
| (0.12, 0.005, 0.488) | 4.9824 | 4.9825 | 6.0067 | 6.0067 |
| (0.139, −0.026, 0.491) | 4.9782 | 4.9780 | 5.9974 | 5.9974 |
| (0.09, −0.016, −0.468) | 5.0566 | 5.0566 | 6.0400 | 6.0401 |
| (0.153, −0.068, −0.441) | 5.0050 | 5.0048 | 5.9756 | 5.9757 |
| (0.12, −0.162, 0.488) | 4.9854 | 4.9854 | 5.9668 | 5.9668 |
| (0.139, −0.193, 0.491) | 4.9434 | 4.9434 | 5.9192 | 5.9190 |
| (0.09, −0.183, −0.468) | 4.9853 | 4.9853 | 5.9304 | 5.9303 |
| (0.153, −0.235, −0.441) | 4.9145 | 4.9144 | 5.8249 | 5.8250 |
| (0.12, −0.162, −0.345) | 5.0027 | 5.0027 | 5.9875 | 5.9874 |
| (0.139, −0.193, −0.342) | 4.9706 | 4.9706 | 5.9257 | 5.9259 |
| (0.09, −0.183, −0.302) | 4.9508 | 4.9508 | 6.0081 | 6.0084 |
| (0.153, −0.235, −0.274) | 4.8917 | 4.8913 | 5.8847 | 5.8852 |
| (0.37, −0.495, −0.178) | 4.4252 | 4.4267 | 5.2433 | 5.2433 |
| (0.389, 0.474, −0.175) | 4.4488 | 4.4478 | 5.2153 | 5.2156 |
| (0.34, 0.484, −0.135) | 4.3732 | 4.3714 | 5.2518 | 5.2520 |
| (0.403, 0.432, −0.108) | 4.4269 | 4.4268 | 5.2056 | 5.2058 |
| (0.495, −0.495, −0.012) | 4.4919 | 4.4918 | 5.1886 | 5.1886 |
| (−0.486, 0.474, −0.009) | 4.4822 | 4.4818 | 5.1993 | 5.1993 |
| (0.465, 0.484, 0.032) | 4.4850 | 4.4871 | 5.1960 | 5.1962 |
| (−0.472, 0.432, 0.059) | 4.4461 | 4.4408 | 5.2308 | 5.2309 |
| (0.495, −0.495, 0.155) | 4.5128 | 4.5127 | 5.2157 | 5.2157 |
| (−0.486, 0.474, 0.158) | 4.5130 | 4.5127 | 5.2058 | 5.2060 |
| (0.465, 0.484, 0.199) | 4.5186 | 4.5196 | 5.2342 | 5.2345 |
| (−0.472, 0.432, 0.226) | 4.5083 | 4.5067 | 5.2364 | 5.2365 |
| (0.495, −0.495, 0.322) | 4.5625 | 4.5625 | 5.2389 | 5.2389 |
| (−0.486, 0.474, 0.325) | 4.5696 | 4.5690 | 5.2275 | 5.2278 |
| (0.465, 0.484, 0.365) | 4.5667 | 4.5673 | 5.2428 | 5.2431 |
| (−0.472, 0.432, 0.392) | 4.5571 | 4.5561 | 5.2586 | 5.2584 |
| (0.495, −0.495, 0.488) | 4.5954 | 4.5955 | 5.2312 | 5.2312 |
| (−0.486, 0.474, 0.491) | 4.5886 | 4.5888 | 5.2385 | 5.2384 |
| (0.465, 0.484, −0.468) | 4.5879 | 4.5884 | 5.2302 | 5.2305 |
| (−0.472, 0.432, −0.441) | 4.5330 | 4.5339 | 5.2946 | 5.2938 |

Over all the bands, weighted by how near each level is to its edge, the root mean square miss is 0.2 meV. The series doesn't overshoot the calculated edges.

### Valleys and band edges

A valley is a minimum of a band's distance from the gap. Minima with a barrier of under 15 meV between them count as one valley, which is placed at a point of symmetry if it holds one, and its depth is that of its lowest point. These lie within 0.3 eV of their edge. Copies are those that symmetry makes, less any that are joined in that way, and more copies or bands hold more carriers at the same energy.

| Carriers | k | Depth (eV) | Copies | Bands |
| --- | --- | --- | --- | --- |
| holes | (0, 0, 0.5) | 0.000 | 1 | 1 |
| electrons | (0.5, 0.5, 0) | 0.000 | 1 | 1 |

The highest valence band is 0.79 eV wide among the calculated points, and the lowest conduction band 1.30 eV.

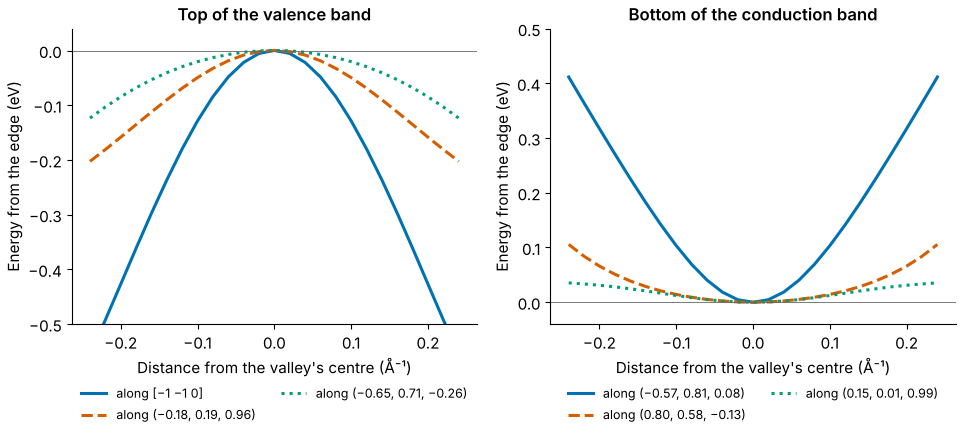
The interpolated bands of Ho2Re3H18 (S27) near each edge, in r²SCAN, along the three principal axes of that side's conductivity. Thick lines are the band at the edge, and thin ones any of the next three that come into view. The two panels have their own scales.

The band at the holes' edge, in eV from that edge, through k = (0, 0, 0.5):

| Distance (Å⁻¹) | Along [−1 −1 0] | Along (−0.18, 0.19, 0.96) | Along (−0.65, 0.71, −0.26) |
| --- | --- | --- | --- |
| −0.24 | −0.5551 | −0.2025 | −0.1235 |
| −0.22 | −0.4923 | −0.1809 | −0.1031 |
| −0.20 | −0.4270 | −0.1584 | −0.0846 |
| −0.18 | −0.3614 | −0.1353 | −0.0680 |
| −0.16 | −0.2974 | −0.1124 | −0.0533 |
| −0.14 | −0.2365 | −0.0900 | −0.0405 |
| −0.12 | −0.1797 | −0.0688 | −0.0295 |
| −0.10 | −0.1285 | −0.0495 | −0.0203 |
| −0.08 | −0.0843 | −0.0326 | −0.0129 |
| −0.06 | −0.0483 | −0.0187 | −0.0072 |
| −0.04 | −0.0217 | −0.0083 | −0.0031 |
| −0.02 | −0.0053 | −0.0019 | −0.0006 |
| 0.00 | 0.0002 | 0.0002 | 0.0002 |
| 0.02 | −0.0053 | −0.0019 | −0.0006 |
| 0.04 | −0.0217 | −0.0083 | −0.0031 |
| 0.06 | −0.0483 | −0.0187 | −0.0072 |
| 0.08 | −0.0843 | −0.0326 | −0.0129 |
| 0.10 | −0.1285 | −0.0495 | −0.0203 |
| 0.12 | −0.1797 | −0.0688 | −0.0295 |
| 0.14 | −0.2365 | −0.0900 | −0.0405 |
| 0.16 | −0.2974 | −0.1124 | −0.0533 |
| 0.18 | −0.3614 | −0.1353 | −0.0680 |
| 0.20 | −0.4270 | −0.1584 | −0.0846 |
| 0.22 | −0.4923 | −0.1809 | −0.1031 |
| 0.24 | −0.5551 | −0.2025 | −0.1235 |

Its rise is its mean move away from the gap at ±0.04 Å⁻¹, and a parabola has m/mₑ = 3.81 eV Å² × k² over that rise. These masses are the fitted series' at this one point, and the next section's average over all the warm carriers.

| Along | Rise (meV) | Mass (mₑ) |
| --- | --- | --- |
| [−1 −1 0] | 21.90 | 0.28 |
| (−0.18, 0.19, 0.96) | 8.50 | 0.72 |
| (−0.65, 0.71, −0.26) | 3.30 | 1.8 |

The band at the electrons' edge, in eV from that edge, through k = (0.5, 0.5, 0):

| Distance (Å⁻¹) | Along (−0.57, 0.81, 0.08) | Along (0.80, 0.58, −0.13) | Along (0.15, 0.01, 0.99) |
| --- | --- | --- | --- |
| −0.24 | 0.4116 | 0.1056 | 0.0353 |
| −0.22 | 0.3642 | 0.0840 | 0.0334 |
| −0.20 | 0.3173 | 0.0660 | 0.0310 |
| −0.18 | 0.2712 | 0.0512 | 0.0281 |
| −0.16 | 0.2262 | 0.0389 | 0.0246 |
| −0.14 | 0.1828 | 0.0289 | 0.0207 |
| −0.12 | 0.1416 | 0.0207 | 0.0165 |
| −0.10 | 0.1034 | 0.0142 | 0.0123 |
| −0.08 | 0.0693 | 0.0091 | 0.0083 |
| −0.06 | 0.0405 | 0.0051 | 0.0048 |
| −0.04 | 0.0185 | 0.0023 | 0.0022 |
| −0.02 | 0.0046 | 0.0005 | 0.0005 |
| 0.00 | −0.0001 | −0.0001 | −0.0001 |
| 0.02 | 0.0046 | 0.0005 | 0.0005 |
| 0.04 | 0.0185 | 0.0023 | 0.0022 |
| 0.06 | 0.0405 | 0.0051 | 0.0048 |
| 0.08 | 0.0693 | 0.0091 | 0.0083 |
| 0.10 | 0.1034 | 0.0142 | 0.0123 |
| 0.12 | 0.1416 | 0.0207 | 0.0165 |
| 0.14 | 0.1828 | 0.0289 | 0.0207 |
| 0.16 | 0.2262 | 0.0389 | 0.0246 |
| 0.18 | 0.2712 | 0.0512 | 0.0281 |
| 0.20 | 0.3173 | 0.0660 | 0.0310 |
| 0.22 | 0.3642 | 0.0840 | 0.0334 |
| 0.24 | 0.4116 | 0.1056 | 0.0353 |

Its rises and masses are found in the same way.

| Along | Rise (meV) | Mass (mₑ) |
| --- | --- | --- |
| (−0.57, 0.81, 0.08) | 18.60 | 0.33 |
| (0.80, 0.58, −0.13) | 2.40 | 2.5 |
| (0.15, 0.01, 0.99) | 2.30 | 2.7 |

### Effective masses

The mass that counts for conduction averages over every valley and band that the carriers occupy. With one time τ between collisions, σ = ne²τ/m, so the calculated σ/τ and n give the tensor 1/m without any knowledge of τ.

For holes at 300 K, BoltzTraP2 returned these densities and conductivities, with σ/τ in 10¹⁶ S/(m s):

| Fermi level into the band (eV) | Holes per cm³ | xx | xy | xz | yy | yz | zz |
| --- | --- | --- | --- | --- | --- | --- | --- |
| −0.190 | 1.06×10¹⁶ | 0.0605 | 0.0399 | −0.0033 | 0.0537 | 0.0036 | 0.0339 |
| −0.170 | 2.29×10¹⁶ | 0.1312 | 0.0864 | −0.0072 | 0.1164 | 0.0078 | 0.0734 |
| −0.150 | 4.97×10¹⁶ | 0.2844 | 0.1872 | −0.0156 | 0.2523 | 0.0169 | 0.1591 |
| −0.130 | 1.08×10¹⁷ | 0.6157 | 0.4052 | −0.0337 | 0.5463 | 0.0367 | 0.3443 |
| −0.110 | 2.32×10¹⁷ | 1.3309 | 0.8759 | −0.0728 | 1.1809 | 0.0793 | 0.7442 |
| −0.090 | 5.01×10¹⁷ | 2.8681 | 1.8874 | −0.1567 | 2.5449 | 0.1709 | 1.6033 |
| −0.070 | 1.07×10¹⁸ | 6.1400 | 4.0397 | −0.3350 | 5.4483 | 0.3657 | 3.4301 |
| −0.050 | 2.27×10¹⁸ | 12.9677 | 8.5286 | −0.7056 | 11.5082 | 0.7719 | 7.2347 |
| −0.030 | 4.68×10¹⁸ | 26.6822 | 17.5347 | −1.4441 | 23.6847 | 1.5860 | 14.8460 |
| −0.010 | 9.25×10¹⁸ | 52.4637 | 34.4274 | −2.8114 | 46.5901 | 3.1107 | 29.0432 |
| +0.010 | 1.71×10¹⁹ | 96.4252 | 63.1206 | −5.0814 | 85.6946 | 5.6933 | 52.9192 |
| +0.030 | 2.93×10¹⁹ | 163.1820 | 106.4310 | −8.3858 | 145.1920 | 9.5741 | 88.3823 |
| +0.050 | 4.64×10¹⁹ | 254.0030 | 164.8650 | −12.6175 | 226.3570 | 14.7727 | 135.1140 |
| +0.070 | 6.85×10¹⁹ | 367.3560 | 237.0320 | −17.4979 | 327.9920 | 21.1195 | 191.0180 |
| +0.090 | 9.54×10¹⁹ | 500.6490 | 320.8340 | −22.7042 | 447.9170 | 28.3508 | 253.3290 |

Between those rows, the 6.0×10¹⁸ holes per cm³ of a net doping of 10¹⁷ have this σ/τ, in the same unit:

```
   34.0383    22.3592    -1.8367
   22.3592    30.2184     2.0218
   -1.8367     2.0218    18.9101
```

Dividing by ne²/mₑ = 16.85, also in that unit, gives 1/m in 1/mₑ:

```
    2.020     1.327    -0.109
    1.327     1.793     0.120
   -0.109     0.120     1.122
```

Its principal masses are 0.31 along [1 1 0], 0.86 along (−0.18, 0.19, 0.96) and 1.9 along (−0.65, 0.71, −0.26). The conductivity mass of grains side by side is their harmonic mean, 0.608 mₑ. The Fermi level lies 0.023 eV from the edge, inside the gap, where one parabolic band of free electrons would hold 9.09×10¹⁸ per cm³. The density-of-states mass is therefore (5.98×10¹⁸/9.09×10¹⁸)^(2/3) = 0.756 mₑ.

With four different tenths of the k-points left out of the fit, though never the two at the edges, the conductivity mass is 0.6080, 0.6080, 0.6081 and 0.6083. Its largest change, 3.4×10⁻⁴ mₑ, is taken as the error from the sampling.

For electrons at 300 K, BoltzTraP2 returned these densities and conductivities, with σ/τ in 10¹⁶ S/(m s):

| Fermi level into the band (eV) | Electrons per cm³ | xx | xy | xz | yy | yz | zz |
| --- | --- | --- | --- | --- | --- | --- | --- |
| −0.225 | 1.10×10¹⁶ | 0.0316 | −0.0262 | −0.0041 | 0.0505 | 0.0037 | 0.0049 |
| −0.205 | 2.39×10¹⁶ | 0.0685 | −0.0568 | −0.0088 | 0.1096 | 0.0080 | 0.0106 |
| −0.185 | 5.19×10¹⁶ | 0.1486 | −0.1232 | −0.0191 | 0.2375 | 0.0174 | 0.0230 |
| −0.165 | 1.12×10¹⁷ | 0.3221 | −0.2669 | −0.0413 | 0.5148 | 0.0377 | 0.0498 |
| −0.145 | 2.44×10¹⁷ | 0.6977 | −0.5782 | −0.0895 | 1.1154 | 0.0816 | 0.1078 |
| −0.125 | 5.27×10¹⁷ | 1.5104 | −1.2513 | −0.1935 | 2.4146 | 0.1764 | 0.2332 |
| −0.105 | 1.14×10¹⁸ | 3.2642 | −2.7034 | −0.4172 | 5.2191 | 0.3801 | 0.5033 |
| −0.085 | 2.46×10¹⁸ | 7.0300 | −5.8186 | −0.8941 | 11.2436 | 0.8142 | 1.0807 |
| −0.065 | 5.26×10¹⁸ | 15.0310 | −12.4241 | −1.8916 | 24.0551 | 1.7206 | 2.2958 |
| −0.045 | 1.11×10¹⁹ | 31.6681 | −26.1030 | −3.8993 | 50.7459 | 3.5379 | 4.7736 |
| −0.025 | 2.29×10¹⁹ | 64.8740 | −53.1748 | −7.6460 | 104.2200 | 6.9013 | 9.5327 |
| −0.005 | 4.53×10¹⁹ | 126.6700 | −102.7250 | −13.7573 | 204.4420 | 12.2905 | 17.7980 |
| +0.015 | 8.41×10¹⁹ | 230.4690 | −183.4130 | −21.8131 | 374.8340 | 19.1161 | 30.2673 |

Between those rows, the 6.0×10¹⁸ electrons per cm³ of a net doping of 10¹⁷ have this σ/τ, in the same unit:

```
   17.0828   -14.1145    -2.1433
  -14.1145    27.3437     1.9489
   -2.1433     1.9489     2.6044
```

Dividing by ne²/mₑ = 16.87, also in that unit, gives 1/m in 1/mₑ:

```
    1.013    -0.837    -0.127
   -0.837     1.621     0.116
   -0.127     0.116     0.154
```

Its principal masses are 0.45 along (−0.57, 0.82, 0.08), 2.3 along (0.81, 0.58, −0.13) and 7.4 along (0.15, 0.01, 0.99). The conductivity mass of grains side by side is their harmonic mean, 1.08 mₑ. The Fermi level lies 0.062 eV from the edge, inside the gap, where one parabolic band of free electrons would hold 2.24×10¹⁸ per cm³. The density-of-states mass is therefore (5.99×10¹⁸/2.24×10¹⁸)^(2/3) = 1.92 mₑ.

With four different tenths of the k-points left out of the fit, though never the two at the edges, the conductivity mass is 1.077, 1.077, 1.078 and 1.077. Its largest change, 0.0021 mₑ, is taken as the error from the sampling. BoltzTraP2's four fits and sums, for both carriers, took 6 s on 4 CPUs (AMD EPYC).

Hotter carriers reach further from the edge, where a band is no longer a parabola and other valleys begin:

| Carriers | T (K) | Lightest | Middle | Heaviest | Conductivity mass | Density-of-states mass |
| --- | --- | --- | --- | --- | --- | --- |
| holes | 300 | 0.309 | 0.857 | 1.89 | 0.608 | 0.756 |
| holes | 600 | 0.357 | 1.14 | 1.95 | 0.716 | 0.817 |
| holes | 900 | 0.424 | 1.57 | 2.13 | 0.866 | 0.897 |
| electrons | 300 | 0.450 | 2.32 | 7.36 | 1.08 | 1.92 |
| electrons | 600 | 0.578 | 1.75 | 11.1 | 1.25 | 2.07 |
| electrons | 900 | 0.698 | 1.51 | 14.1 | 1.39 | 2.07 |

### The undoped crystal

A band holds carriers as N = 2(m kT/2πħ²)^(3/2) levels at its edge would, with m the density-of-states mass above. Heat then excites nᵢ = √(N_c N_v) exp(−E_g/2kT) of each kind. The gap is 0.085 eV, as these bands have it, with no hybrid's correction, which may make nᵢ too high, and is kept at its value for atoms at rest.

| T (K) | N_c (per cm³) | N_v (per cm³) | E_g/2kT | nᵢ (per cm³) | Fermi level above the valence top (eV) |
| --- | --- | --- | --- | --- | --- |
| 300 | 6.70×10¹⁹ | 1.65×10¹⁹ | 1.64 | 6.42×10¹⁸ | 0.024 |
| 600 | 2.11×10²⁰ | 5.24×10¹⁹ | 0.82 | 4.62×10¹⁹ | 0.007 |
| 900 | 3.89×10²⁰ | 1.11×10²⁰ | 0.55 | 1.20×10²⁰ | −0.006 |

### The Hall effect

With one kind of carrier alone, a Hall measurement gives n/r in place of the carriers' density n. With one time between collisions, the factor r is 1 for a single parabolic band, and departs from it where bands are warped or where light and heavy carriers conduct together. The sums were taken on a mesh of 81×75×63. For each carrier, S is the sum of v²(−∂f/∂E) along an axis, in 1/mₑ, and A is that of the slopes times the band's curvature in the plane of two axes, in 1/mₑ². For a field along axis 3, r₃ = A₁₂/(S₁S₂), and likewise for the others. None is given where the carriers would have to move along an axis with a mass over 3, since they would hop. A time that changes with energy would raise r. The fit and these sums took 4 s on 16 CPUs (AMD EPYC).

For holes, axes 1, 2 and 3 lie along [−1 −1 0], (−0.18, 0.19, 0.97) and (−0.65, 0.71, −0.26).

| T (K) | Per cm³ | S₁ | S₂ | S₃ | A₂₃ | A₁₃ | A₁₂ | r₁ | r₂ | r₃ |
| --- | --- | --- | --- | --- | --- | --- | --- | --- | --- | --- |
| 300 | 10¹⁷ | 3.260 | 1.181 | 0.5306 | 0.6285 | 1.727 | 3.885 | 1.00 | 1.00 | 1.01 |
| 300 | 10¹⁹ | 3.224 | 1.157 | 0.5301 | 0.6156 | 1.705 | 3.765 | 1.00 | 1.00 | 1.01 |
| 300 | 10²⁰ | 2.949 | 0.9767 | 0.5239 | 0.5167 | 1.537 | 2.923 | 1.01 | 0.99 | 1.01 |
| 600 | 10¹⁷ | 2.888 | 0.9352 | 0.5183 | 0.4942 | 1.492 | 2.837 | 1.02 | 1.00 | 1.05 |
| 600 | 10¹⁹ | 2.865 | 0.9201 | 0.5175 | 0.4860 | 1.477 | 2.773 | 1.02 | 1.00 | 1.05 |
| 600 | 10²⁰ | 2.679 | 0.7973 | 0.5102 | 0.4186 | 1.358 | 2.276 | 1.03 | 0.99 | 1.07 |
| 900 | 10¹⁷ | 2.506 | 0.7054 | 0.4983 | 0.3685 | 1.248 | 2.013 | 1.06 | 1.00 | 1.14 |
| 900 | 10¹⁹ | 2.490 | 0.6956 | 0.4975 | 0.3631 | 1.238 | 1.976 | 1.06 | 1.00 | 1.14 |
| 900 | 10²⁰ | 2.357 | 0.6142 | 0.4907 | 0.3186 | 1.152 | 1.681 | 1.07 | 1.00 | 1.16 |

For electrons, axes 1, 2 and 3 lie along (−0.57, 0.81, 0.08), (0.80, 0.58, −0.13) and (0.16, 0.01, 0.99).

| T (K) | Per cm³ | S₁ | S₂ | S₃ | A₂₃ | A₁₃ | A₁₂ | r₃ |
| --- | --- | --- | --- | --- | --- | --- | --- | --- |
| 300 | 10¹⁷ | 2.230 | 0.4303 | 0.1377 | 0.04788 | 0.2014 | 0.6972 | 0.73 |
| 300 | 10¹⁹ | 2.215 | 0.4323 | 0.1349 | 0.04685 | 0.1912 | 0.6890 | 0.72 |
| 300 | 10²⁰ | 2.094 | 0.4517 | 0.1167 | 0.04005 | 0.1257 | 0.6221 | 0.66 |
| 600 | 10¹⁷ | 1.742 | 0.5739 | 0.09757 | 0.02731 | 0.07330 | 0.3691 | 0.38 |
| 600 | 10¹⁹ | 1.735 | 0.5760 | 0.09698 | 0.02700 | 0.07141 | 0.3642 | 0.37 |
| 600 | 10²⁰ | 1.671 | 0.5959 | 0.09221 | 0.02440 | 0.05663 | 0.3201 | 0.33 |
| 900 | 10¹⁷ | 1.423 | 0.6908 | 0.08152 | 0.009344 | 0.03200 | 0.1206 | 0.13 |
| 900 | 10¹⁹ | 1.419 | 0.6925 | 0.08126 | 0.009108 | 0.03128 | 0.1171 | 0.12 |
| 900 | 10²⁰ | 1.377 | 0.7075 | 0.07902 | 0.006969 | 0.02529 | 0.08548 | 0.09 |

### Limits

A mass's error bar is its largest change when a tenth of the k-points is left out of the fit. That covers the sampling alone, and not the functional or the model. Along (0.15, 0.01, 0.99) the electrons' mass is over 3, so their motion that way would be by hopping, and band transport's values along it aren't to be believed. Heat excites so many carriers across this gap that a net doping of 10¹⁷ means 6.0×10¹⁸ holes or 6.0×10¹⁸ electrons per cm³ at 300 K, and the masses are for those. Spin–orbit coupling is left out of S27, though heavy elements make up much of a band edge in the run that relaxed the cell, so that side's mass is uncertain. The 4f electrons are held in the core, so their levels and moments, which may trap or scatter carriers, are left out. No Boltzmann mobility is given. It would need the static permittivity and the elastic constants of this cell from DFT. Whether the crystal can be doped is a question for its defects.

